# Simulated properties of Li4Fe2SnBr14, polymorph S20

The nominal charges in Li4Fe2SnBr14 are Li +1, Fe +3, Sn +4 and Br -1. A structure search gave the polymorphs and their orderings their names. “The learned potential” is the interatomic potential of that search. Our DFT code, like VASP, is a plane-wave DFT code. r²SCAN+EpsX is a hybrid whose share of exact exchange is set by the crystal's calculated ε∞. These logs supplement a report on the compound, whose other calculations supply the inputs that aren't derived here.

S20, an ordered state, as relaxed in r²SCAN+rVV10 with no U, in fractional coordinates:
P-1; a 6.521, b 13.740, c 13.745, α 112.4, β 94.5, γ 103.7
Li 2i 0.005 0.754 0.749
Li 2i 0.576 0.894 0.749
Li 2i 0.142 0.539 0.250
Li 2i 0.711 0.680 0.252
Fe 2i 0.860 0.974 0.251
Fe 2i 0.722 0.189 0.750
Sn 2i 0.568 0.392 0.250
Br 2i 0.710 0.799 0.871
Br 2i 0.868 0.091 0.865
Br 2i 0.723 0.046 0.129
Br 2i 0.151 0.659 0.871
Br 2i 0.568 0.519 0.872
Br 2i 0.120 0.149 0.372
Br 2i 0.569 0.780 0.136
Br 2i 0.846 0.584 0.372
Br 2i 0.006 0.878 0.366
Br 2i 0.585 0.260 0.628
Br 2i 0.287 0.444 0.370
Br 2i 0.705 0.304 0.372
Br 2i 0.982 0.363 0.871
Br 2i 0.430 0.994 0.634
Li has 6 Br at 2.68–2.74 Å; Fe has 6 Br at 2.45–2.68 Å; Sn has 6 Br at 2.61–2.63 Å.
By those neighbours, the Li polyhedra share edges with one another and form chains; the Fe polyhedra share edges with one another and form chains; no two Sn share an anion. All the bonds between cations and anions together form sheets.

A calculation below may use another cell or other axes, or relax the structure again.

## Magnetism of Li4Fe2SnBr14, polymorph S20

These runs look for the magnetic ground state. They fix a Hubbard U, try several fillings of the open shells, and go on to compare spin orders where there are any to compare.

Starting structure, polymorph S20, as r²SCAN+rVV10 relaxed it
atoms  volume (Å³ an atom)
42     25.884

Our DFT code, linear response in r²SCAN+U, polymorph S20, in a first state, with U in = Fe 4.0 eV, cell repeated 1×1×1
Crystal: 42 atoms, lattice volume = 1087.148 Å³
Fe (atom 8 and its equivalents): n₀ = 5.9439, χ₀ = -0.3021 eV⁻¹, χ = -0.1356 eV⁻¹, U = 4.066 eV
Fe (atom 10 and its equivalents): n₀ = 5.9447, χ₀ = -0.3029 eV⁻¹, χ = -0.1357 eV⁻¹, U = 4.069 eV

Our DFT code, linear response in r²SCAN+U, polymorph S20, in the lowest state of the search below, with U in = Fe 4.07 eV, cell repeated 1×1×1
Crystal: 42 atoms, lattice volume = 1087.148 Å³
Fe (atom 8 and its equivalents): n₀ = 5.9423, χ₀ = -0.3009 eV⁻¹, χ = -0.1354 eV⁻¹, U = 4.064 eV
Fe (atom 9 and its equivalents): n₀ = 5.9423, χ₀ = -0.3009 eV⁻¹, χ = -0.1354 eV⁻¹, U = 4.063 eV
Fe (atom 10 and its equivalents): n₀ = 5.9431, χ₀ = -0.3017 eV⁻¹, χ = -0.1355 eV⁻¹, U = 4.066 eV
Fe (atom 11 and its equivalents): n₀ = 5.9431, χ₀ = -0.3017 eV⁻¹, χ = -0.1355 eV⁻¹, U = 4.067 eV

U by element, polymorph S20. The U used comes from the state before the last search, as the mean over that element's sites, and the last column is how far it moves when recalculated in that search's lowest state
element  U used (eV)  from             change (eV)
Fe       4.07         linear response  -0.01

Occupation-matrix control in r²SCAN+U, polymorph S20, Fe with 5 electrons: 5 of 5 starts converged (the shell has 1 high-spin filling), and the lowest 5 are listed
start                        above lowest (eV an ion)  gap (eV)  moments (μB)
↑ z2 xz yz x2-y2 xy, ↓ none  0.0000                    1.80      Fe |m| 4.01 to 4.01 Br |m| 0.00 to 0.17
↑ z2 xz yz xy, ↓ xz          0.5769                    0.02      Fe |m| 3.41 to 3.42 Br |m| 0.01 to 0.15
↑ z2 xz yz xy, ↓ xy          0.5970                    0.05      Fe |m| 3.41 to 3.41 Br |m| 0.01 to 0.13
↑ xz yz xy, ↓ xz xy          1.8436                    0.53      Fe |m| 1.81 to 1.81 Br |m| 0.00 to 0.20
↑ xz yz xy, ↓ yz xy          2.0118                    0.91      Fe |m| 0.90 to 0.90

Our DFT code, U-ramping in r²SCAN+U, polymorph S20 (some columns)
ramp step   1: up U = 0.0000 eV  F+E_penalty+E_count = -109908.52048862 eV  (n_scf = 23, accepted)
ramp step   2: up U = 0.2500 eV  F+E_penalty+E_count = -109908.13340398 eV  (n_scf = 12, accepted)
ramp step   3: up U = 0.5000 eV  F+E_penalty+E_count = -109907.75080845 eV  (n_scf = 12, accepted)
ramp step   4: up U = 1.0000 eV  F+E_penalty+E_count = -109906.99909288 eV  (n_scf = 13, accepted)
ramp step   5: up U = 1.5000 eV  F+E_penalty+E_count = -109906.26520753 eV  (n_scf = 13, accepted)
ramp step   6: up U = 2.2500 eV  F+E_penalty+E_count = -109905.19690914 eV  (n_scf = 13, accepted)
ramp step   7: up U = 3.0000 eV  F+E_penalty+E_count = -109904.16556582 eV  (n_scf = 14, accepted)
ramp step   8: up U = 3.7500 eV  F+E_penalty+E_count = -109903.16808321 eV  (n_scf = 15, accepted)
ramp step   9: up U = 4.0700 eV  F+E_penalty+E_count = -109902.75194476 eV  (n_scf = 14, accepted)

The routes to the ground state at that U, polymorph S20. Each is named for its start, which the run is free to leave. The fillings tried have the nominal charge's count of electrons, or one within an electron of it. Where none of them beat the state that the search began with, an element's lowest filling is that state's
route                          E (eV)         gap (eV)  moments (μB)
lowest of all                  -109902.76292  1.91      Fe +4.01,-4.01,-4.01,+4.01 Br |m| 0.00 to 0.17
each element's lowest filling  -109902.75193  1.8       Fe +4.01,+4.01,+4.01,+4.01 Br |m| 0.00 to 0.17
Our code's search              -109902.76292  1.91      Fe +4.01,-4.01,-4.01,+4.01 Br |m| 0.00 to 0.17
U-ramping                      -109902.75194  1.8       Fe +4.01,+4.01,+4.01,+4.01 Br |m| 0.00 to 0.17

The state that goes on, after relaxation of the cell and atoms in r²SCAN+U+D4, polymorph S20
state      atoms  volume (Å³ an atom)  space group  E (eV)         gap (eV)  moments (μB)
filling 1  42     26.395               P-1          -109906.44463  1.7       Fe +4.02,+4.02,+4.02,+4.02 Br |m| 0.00 to 0.17

The primitive cell to which the supercells and wavevectors below refer, and its spins, polymorph S20
a =  -6.5541  -0.0129  -0.0059  (Å; length 6.554)
b =   3.2742   5.6018 -12.1909  (Å; length 13.810)
c =   1.0371 -13.8507  -0.0396  (Å; length 13.889)
element  fractional position   moment (μB)
Fe       0.8578 0.9701 0.2500  +4.02
Fe       0.1415 0.0300 0.7497  +4.02
Fe       0.7184 0.1843 0.7496  +4.02
Fe       0.2809 0.8159 0.2501  +4.02

Collinear spin orders in r²SCAN+U, polymorph S20: the lowest 14 of 22, each against parallel spins in its own supercell (rows of the matrix on the primitive cell)
supercell    spins     above parallel (meV a primitive cell)  gap (eV)
100/010/001  uddu      -8.589                                 1.79
100/011/002  uuuudddd  -5.744                                 1.77
100/010/002  udduduud  -4.630                                 1.75
100/010/002  uuuudddd  -4.064                                 1.78
101/011/002  udduduud  -1.405                                 1.81
200/010/001  uuuudddd  -0.979                                 1.82
101/011/002  uudddduu  -0.569                                 1.82
101/011/002  uuuddddu  -0.293                                 1.81
200/010/001  uduududd  -0.079                                 1.81
200/010/001  ududdudu  0.646                                  1.78
200/010/001  uudddduu  1.034                                  1.78
200/010/001  uuuddddu  1.271                                  1.78
101/011/002  uduududd  1.494                                  1.79
200/010/001  udduduud  1.693                                  1.80

The order that is called the lowest from here on, polymorph S20
uddu in 100/010/001

Heisenberg fit, E = −Σ J s·s′ over pairs of unit spins within 9.25 Å, polymorph S20: 22 orders, rms energy 5.684 meV, rms miss of an order that is left out 0.178 meV
pair   distance (Å)  pairs a cell  J (meV)  error (meV)
Fe–Fe  3.88–3.88     4             1.795    0.010
Fe–Fe  6.55–6.55     4             -0.282   0.007
Fe–Fe  6.65–6.65     2             -0.128   0.016
Fe–Fe  6.73–6.73     2             -0.087   0.021
Fe–Fe  7.61–7.61     1             -0.606   0.029
Fe–Fe  7.70–7.70     2             -0.717   0.016
Fe–Fe  8.51–8.52     2             -0.483   0.019
Fe–Fe  8.55–8.55     2             -0.236   0.021
Fe–Fe  8.60–8.60     2             -0.208   0.016

Our DFT code, HSE06, polymorph S20, the lowest order, run in supercell 100/011/002
Crystal: 84 atoms, lattice volume = 2217.170 Å³
Magnetization: 0.0000 μB (312.0000 up, 312.0000 down)
Absolute magnetization: 40.3429 μB (∫|ρ↑−ρ↓|, with the PAW one-centre terms)
E sigma→0 (E₀):  -219273.723500 eV

Our DFT code, HSE06, polymorph S20, a rival (uuuudddd in 100/011/002), run in supercell 100/011/002
Crystal: 84 atoms, lattice volume = 2217.170 Å³
Magnetization: 0.0000 μB (312.0000 up, 312.0000 down)
Absolute magnetization: 40.3758 μB (∫|ρ↑−ρ↓|, with the PAW one-centre terms)
E sigma→0 (E₀):  -219273.719160 eV

That rival above the lowest order, polymorph S20. It is the closest among the orders that fit one supercell with the lowest, kept their moments before the hybrid and differ from it in the fitted pairs' alignments. The hybrid's difference is rounded to a hundredth of a meV
functional  meV a primitive cell
r²SCAN+U    2.845
HSE06       2.170

Classical Monte Carlo on the fitted couplings, without anisotropy, polymorph S20. The order parameter m is the root of the spins' share in their strongest wavevector, and the other columns are the largest cell's. χ is from the net moment's mean square with nothing subtracted, so in a cell with a net moment it grows with the cell
T (K)  m, 512 spins  m, 1728 spins  m, 4096 spins  C (k_B a spin)  χ (μB/T a spin)  net moment / saturation  wavevector
3.46   0.893         0.887          0.884          1.04            0.136            0.005                    0 0 0
4.59   0.853         0.845          0.842          1.11            0.166            0.006                    0 0 0
5.68   0.816         0.805          0.799          1.32            0.166            0.007                    0 0 0
7.53   0.734         0.720          0.714          1.42            0.165            0.008                    0 0 0
10     0.588         0.568          0.543          1.60            0.187            0.010                    0 0 0
12.4   0.312         0.203          0.154          1.28            0.21             0.012                    0 0 0
16.4   0.200         0.123          0.085          0.79            0.213            0.014                    0 0.125 0
20.3   0.183         0.109          0.074          0.46            0.148            0.013                    0 0.125 0
26.9   0.174         0.101          0.068          0.23            0.126            0.014                    0.062 0 0

Peaks in that Monte Carlo, polymorph S20
spins  peak of m's variance (K)  maximum of smoothed C (K)  its height (k_B a spin)
512    11.64                     10.7                       1.90
1728   11.58                     11.5                       1.92
4096   11.41                     10.7                       1.87
peak of m's variance for 8 sets of couplings drawn from the fit's errors, each cooled through half as many temperatures, 512 spins (K): 12.12, 11.91, 11.8, 11.99, 12.08, 11.98, 11.62, 11.9
their standard deviation (K): 0.16
m at the lowest temperature (0.512 K), from the smallest cell to the largest: 0.985, 0.984, 0.984
the largest cell's strongest wavevector at the 47 temperatures below the peak: 0 0 0 at 47
its highest m there: 0.984

The lowest order after its own relaxation in r²SCAN+U+D4, polymorph S20
state         atoms  volume (Å³ an atom)  space group  E (eV)         gap (eV)  moments (μB)
lowest order  42     26.395               P-1          -109906.45322  1.796     Fe +4.02,-4.02,-4.02,+4.02 Br |m| 0.00 to 0.17



Our DFT code, the lowest of the runs with spin–orbit coupling, polymorph S20. Fully relativistic potentials give this energy a zero of its own.
r²SCAN+U gives a shell that isn't half full too little orbital moment, in an f shell by several times, so its orbital and total moments here are unreliable
Magnetization: |M| = 0.0000 μB,  M = (+0.0000, +0.0000, -0.0000) μB
E sigma→0 (E₀):  -109781.377095 eV
--- Hubbard shell moments (per corrected site; Tr N in electrons; μ in μ_B) ---
  shell 0 (Fe): Tr N=5.9405  μ_S=(+3.5305, -1.7939, -0.7827)  μ_L=(+0.0655, -0.0339, -0.0149)  μ=(+3.5960, -1.8278, -0.7976)
  shell 1 (Fe): Tr N=5.9405  μ_S=(-3.5305, +1.7939, +0.7827)  μ_L=(-0.0655, +0.0339, +0.0149)  μ=(-3.5960, +1.8278, +0.7976)
  shell 2 (Fe): Tr N=5.9409  μ_S=(-3.5302, +1.7938, +0.7827)  μ_L=(-0.0652, +0.0336, +0.0151)  μ=(-3.5954, +1.8273, +0.7977)
  shell 3 (Fe): Tr N=5.9409  μ_S=(+3.5302, -1.7938, -0.7827)  μ_L=(+0.0652, -0.0336, -0.0151)  μ=(+3.5954, -1.8273, -0.7977)

Classical Monte Carlo on the fitted couplings, with an anisotropy of 0.0000, 0.6754, 0.8131 meV a spin (the principal values over the cell's 4 spins), polymorph S20. The order parameter m is the root of the spins' share in their strongest wavevector, and the other columns are the largest cell's. χ is from the net moment's mean square with nothing subtracted, so in a cell with a net moment it grows with the cell
T (K)  m, 512 spins  m, 1728 spins  m, 4096 spins  C (k_B a spin)  χ (μB/T a spin)  net moment / saturation  wavevector
4.58   0.919         0.919          0.918          1.06            0.123            0.005                    0 0 0
5.66   0.898         0.896          0.896          1.26            0.117            0.006                    0 0 0
7.51   0.854         0.853          0.853          1.33            0.122            0.007                    0 0 0
9.96   0.782         0.781          0.780          1.55            0.137            0.009                    0 0 0
12.3   0.673         0.672          0.672          1.91            0.132            0.010                    0 0 0
16.4   0.224         0.138          0.096          0.94            0.171            0.013                    0 0.125 0
20.2   0.185         0.109          0.077          0.41            0.157            0.014                    0 0.125 0
26.8   0.172         0.100          0.068          0.20            0.131            0.014                    0.062 0.75 0.125
35.6   0.170         0.098          0.066          0.13            0.1              0.014                    0.125 0.875 0

Peaks in that Monte Carlo, polymorph S20
spins  peak of m's variance (K)  maximum of smoothed C (K)  its height (k_B a spin)
512    14.6                      14.2                       2.69
1728   14.52                     14.2                       2.76
4096   14.98                     14.2                       2.39
peak of m's variance for 8 sets of couplings drawn from the fit's errors, each cooled through half as many temperatures, 512 spins (K): 14.63, 14.85, 14.51, 14.58, 14.89, 14.63, 14.76, 14.86
their standard deviation (K): 0.14
m at the lowest temperature (1.28 K), from the smallest cell to the largest: 0.979, 0.979, 0.979
the largest cell's strongest wavevector at the 38 temperatures below the peak: 0 0 0 at 38
its highest m there: 0.979

Our DFT code, high-frequency dielectric tensor by linear response in HSE06, polymorph S20, and the hybrid's share of exact exchange
  4.076    0.059    0.046
  0.059    3.451   -0.203
  0.046   -0.203    3.804
3 / trace = 3 / 11.331 = 0.265
Our DFT code warned that the k-mesh looks too coarse for this response.

On the structure relaxed in r2SCAN+EpsX+D4, polymorph S20 (42 atoms, P-1, 25.904 Å³ an atom). The gaps are between the points of a coarse k-mesh, and so are upper limits
method and order                E (eV)         gap (eV)  net moment (μB)  moments (μB)
r2SCAN+EpsX+D4, lowest order    -109891.2798   3.923     0.0              Fe +4.12,-4.12,-4.12,+4.12 Br |m| 0.00 to 0.16
r2SCAN+EpsX+D4, parallel spins  -109891.27372  3.833     20.0             Fe +4.12,+4.12,+4.12,+4.12 Br |m| 0.00 to 0.16
HSE06+D4, lowest order          -109645.55181  2.618     0.0              Fe +4.03,-4.03,-4.03,+4.03 Br |m| 0.00 to 0.17

The lowest order's own cell after that relaxation, and its moments over 0.3 μB, polymorph S20
a =  -6.5025   0.0099   0.0010  (Å; length 6.503)
b =   3.2419   5.5198 -12.1342  (Å; length 13.719)
c =   1.0769 -13.7564  -0.0759  (Å; length 13.799)
element  fractional position   moment (μB)
Fe       0.8596 0.9721 0.2501  +4.12
Fe       0.1397 0.0280 0.7496  -4.12
Fe       0.7184 0.1860 0.7495  -4.12
Fe       0.2809 0.8142 0.2502  +4.12

### Limits

An order is the lowest only among the collinear ones that were tried, and on the one state of the open shells that they started from. Any temperature is for classical spins with fitted couplings. For an open f shell that isn't half filled, those leave out the shell's large anisotropy, and the temperature is no prediction.

## The Hubbard U of Li4Fe2SnBr14, polymorph S20

Semilocal functionals spread the electrons of a partly filled d or f shell too far, because each electron partly repels itself. DFT+U adds a penalty on fractional occupations of that shell, and its strength U has to come from somewhere. Here it is calculated in two ways, in VASP 6.6.1 with r²SCAN.

The structure is polymorph S20. These are its lattice vectors in Å, and its atoms with their fractional coordinates:

```
   6.5210   -0.0064    0.0010
  -1.0723   13.7026    0.0403
  -3.2503   -5.5311   12.1508
1 Li 0.9953 0.2512 0.2459
2 Li 0.0047 0.7488 0.7541
3 Li 0.4243 0.2507 0.1060
4 Li 0.5757 0.7493 0.8940
5 Li 0.8584 0.7500 0.4606
6 Li 0.1416 0.2500 0.5394
7 Li 0.2889 0.7485 0.3201
8 Li 0.7111 0.2515 0.6799
9 Fe 0.1404 0.7495 0.0256
10 Fe 0.8596 0.2505 0.9744
11 Fe 0.2783 0.2499 0.8112
12 Fe 0.7217 0.7501 0.1888
13 Br 0.2902 0.1289 0.2011
14 Br 0.7098 0.8711 0.7989
15 Br 0.1325 0.1348 0.9086
16 Br 0.8675 0.8652 0.0914
17 Br 0.2772 0.8708 0.9535
18 Br 0.7228 0.1292 0.0465
19 Br 0.8487 0.1290 0.3410
20 Br 0.4318 0.1278 0.4812
21 Br 0.5682 0.8722 0.5188
22 Br 0.8802 0.6278 0.8508
23 Br 0.1198 0.3722 0.1492
24 Br 0.4313 0.8643 0.2203
25 Br 0.5687 0.1357 0.7797
26 Br 0.1513 0.8710 0.6590
27 Br 0.1538 0.6284 0.4159
28 Br 0.8462 0.3716 0.5841
29 Br 0.9938 0.6345 0.1224
30 Br 0.0062 0.3655 0.8776
31 Br 0.4147 0.3722 0.7396
32 Br 0.5853 0.6278 0.2604
33 Br 0.7130 0.6299 0.5560
34 Br 0.2949 0.6279 0.6959
35 Br 0.7051 0.3721 0.3041
36 Br 0.0176 0.1292 0.6366
37 Br 0.9824 0.8708 0.3634
38 Br 0.5702 0.3657 0.0061
39 Br 0.4298 0.6343 0.9939
40 Br 0.2870 0.3701 0.4440
41 Sn 0.4320 0.7502 0.6075
42 Sn 0.5680 0.2498 0.3925
```

### The U that matches a hybrid functional

A hybrid functional removes part of the same self-interaction error as a U does, with no parameter for each element. So one way to fix U is to ask at which value r²SCAN+U leaves the same moment on the open shell as HSE06 does. That moment measures how far the shell's electrons are shared with its neighbours. All these runs have the cell of 42 atoms, a 2×1×1 k-mesh and a cutoff of 500 eV, so that they can be compared directly. The U has Dudarev's form, in which it stands for U − J. Every run starts from the orbitals at U = 4 eV, directly or through its neighbours in U, and is restarted if it doesn't settle, sometimes from free atoms. The inputs shown are excerpts, and the cycles shown are the last start's last. HSE06 has PRECFOCK = Fast. In the tables of moments, ion 9 is Fe, ion 10 is Fe, ion 11 is Fe, ion 12 is Fe.

#### r²SCAN+U at U = 0 eV

```
DAV:  11    -0.563186993445E+03    0.28191E-03   -0.13591E-03  2850   0.152E-01    0.391E-02
DAV:  12    -0.563187005308E+03   -0.11862E-04   -0.67038E-05  1500   0.750E-02
   1 F= -.56318701E+03 E0= -.56318701E+03  d E =-.461196E-18  mag=    20.0000

 magnetization (x)
# of ion       s       p       d       f       tot
    9        0.017   0.015   3.866  -0.000   3.897
   10        0.017   0.015   3.866  -0.000   3.897
   11        0.017   0.015   3.865  -0.000   3.896
   12        0.017   0.015   3.865  -0.000   3.896
```

| Spin | Highest filled level (eV) | Lowest empty level (eV) |
| --- | --- | --- |
| 1 | 0.0979 | 2.4038 |
| 2 | 0.0033 | 1.4091 |

The gap is 1.4091 − (0.0979) = 1.3112 eV.

#### r²SCAN+U at U = 2 eV

```
DAV:   9    -0.559674861524E+03    0.20295E-03   -0.10204E-03  2940   0.187E-01    0.153E-01
DAV:  10    -0.559674881972E+03   -0.20448E-04   -0.82698E-05  1575   0.138E-01
   1 F= -.55967488E+03 E0= -.55967488E+03  d E =-.200663E-13  mag=    20.0000

 magnetization (x)
# of ion       s       p       d       f       tot
    9        0.018   0.016   3.973  -0.000   4.006
   10        0.018   0.016   3.973  -0.000   4.006
   11        0.018   0.016   3.972  -0.000   4.005
   12        0.018   0.016   3.972  -0.000   4.005
```

| Spin | Highest filled level (eV) | Lowest empty level (eV) |
| --- | --- | --- |
| 1 | -0.0317 | 2.4432 |
| 2 | 0.0023 | 1.8461 |

The gap is 1.8461 − (0.0023) = 1.8438 eV.

#### r²SCAN+U at U = 4 eV

```
ENCUT = 500
LASPH = True
LMAXMIX = 6
EDIFF = 4.2e-05
ISMEAR = 0
SIGMA = 0.03
ISPIN = 2
LDAU = True
LDAUTYPE = 2
LDAUL = -1 2 -1 -1
LDAUU = 0 4 0 0
LDAUJ = 0 0 0 0
METAGGA = R2SCAN
ISTART = 0
ICHARG = 2
```

```
DAV:  17    -0.556483944579E+03   -0.30244E-03   -0.42437E-04  2565   0.165E-01    0.308E-02
DAV:  18    -0.556483948982E+03   -0.44021E-05   -0.74108E-05  1560   0.129E-01
   1 F= -.55648395E+03 E0= -.55648395E+03  d E =-.127392E-17  mag=    20.0000

 magnetization (x)
# of ion       s       p       d       f       tot
    9        0.019   0.017   4.075  -0.000   4.111
   10        0.019   0.017   4.075  -0.000   4.111
   11        0.019   0.017   4.074  -0.000   4.110
   12        0.019   0.017   4.074  -0.000   4.110
```

| Spin | Highest filled level (eV) | Lowest empty level (eV) |
| --- | --- | --- |
| 1 | -0.0676 | 2.4626 |
| 2 | -0.0002 | 2.1591 |

The gap is 2.1591 − (-0.0002) = 2.1593 eV.

#### r²SCAN+U at U = 6 eV

```
DAV:   8    -0.553582827821E+03   -0.54969E-04   -0.50022E-04  2580   0.182E-01    0.648E-02
DAV:   9    -0.553582811870E+03    0.15951E-04   -0.13417E-04  1830   0.151E-01
   1 F= -.55358281E+03 E0= -.55358281E+03  d E =-.557472E-12  mag=    20.0000

 magnetization (x)
# of ion       s       p       d       f       tot
    9        0.021   0.019   4.172  -0.000   4.211
   10        0.021   0.019   4.172  -0.000   4.211
   11        0.021   0.019   4.172  -0.000   4.211
   12        0.021   0.019   4.172  -0.000   4.211
```

| Spin | Highest filled level (eV) | Lowest empty level (eV) |
| --- | --- | --- |
| 1 | -0.0543 | 2.4873 |
| 2 | 0.0057 | 2.3737 |

The gap is 2.3737 − (0.0057) = 2.3680 eV.

#### r²SCAN+U at U = 8 eV

```
DAV:   8    -0.550958957099E+03   -0.16769E-04   -0.44442E-04  2565   0.123E-01    0.772E-02
DAV:   9    -0.550958920381E+03    0.36718E-04   -0.53403E-05  1560   0.125E-01
   1 F= -.55095892E+03 E0= -.55095892E+03  d E =-.252853E-62  mag=    20.0000

 magnetization (x)
# of ion       s       p       d       f       tot
    9        0.022   0.021   4.270  -0.000   4.313
   10        0.022   0.021   4.270  -0.000   4.313
   11        0.022   0.021   4.270  -0.000   4.313
   12        0.022   0.021   4.270  -0.000   4.313
```

| Spin | Highest filled level (eV) | Lowest empty level (eV) |
| --- | --- | --- |
| 1 | -0.0335 | 2.5095 |
| 2 | 0.0137 | 2.5020 |

The gap is 2.5020 − (0.0137) = 2.4883 eV.

#### r²SCAN+U at U = 10 eV

```
DAV:   9    -0.548613557771E+03    0.47694E-04   -0.74915E-05  1590   0.124E-01    0.450E-02
DAV:  10    -0.548613569804E+03   -0.12033E-04   -0.13169E-04  1800   0.103E-01
   1 F= -.54861357E+03 E0= -.54861357E+03  d E =-.701035E-39  mag=    20.0000

 magnetization (x)
# of ion       s       p       d       f       tot
    9        0.024   0.024   4.368  -0.000   4.415
   10        0.024   0.024   4.368  -0.000   4.415
   11        0.024   0.024   4.367  -0.000   4.415
   12        0.024   0.024   4.367  -0.000   4.415
```

| Spin | Highest filled level (eV) | Lowest empty level (eV) |
| --- | --- | --- |
| 1 | -0.0129 | 2.5310 |
| 2 | 0.0231 | 2.5296 |

The gap is 2.5296 − (0.0231) = 2.5065 eV.

#### HSE06

```
ENCUT = 500
LASPH = True
LMAXMIX = 6
EDIFF = 0.000168
ISMEAR = 0
SIGMA = 0.03
ISPIN = 2
GGA = PE
LHFCALC = True
HFSCREEN = 0.20787
ISTART = 1
ICHARG = 0
```

```
DAV:   7    -0.197040489534E+03   -0.21142E-03   -0.12248E-03  2048   0.199E-01    0.373E-01
DAV:   8    -0.197040613439E+03   -0.12391E-03   -0.11820E-04  1408   0.154E-01
   1 F= -.19704061E+03 E0= -.19704061E+03  d E =-.287943E-31  mag=    20.0000

 magnetization (x)
# of ion       s       p       d       f       tot
    9        0.013   0.019   3.996  -0.000   4.028
   10        0.013   0.019   3.996  -0.000   4.028
   11        0.013   0.019   3.995  -0.000   4.027
   12        0.013   0.019   3.995  -0.000   4.027
```

| Spin | Highest filled level (eV) | Lowest empty level (eV) |
| --- | --- | --- |
| 1 | -0.5106 | 2.6911 |
| 2 | -0.3968 | 2.1172 |

The gap is 2.1172 − (-0.3968) = 2.5140 eV.

#### Matching

HSE06's gap is 2.5140 eV, and the scan's gaps run from 1.3112 to 2.5065 eV. No two neighbouring runs with a gap and HSE06's spin state lie on either side of it, so the gap fixes no U.

Fe's mean moment is 3.9955 μB in HSE06, and 3.9725 and 4.0745 at U = 2 and 4 eV. So U = 2 + 2 × (3.9955 − 3.9725) / (4.0745 − 3.9725) = 2.45 eV. Atom by atom the same working gives 2.45, 2.45, 2.45, 2.45, and those that match have a standard deviation of 0.00 eV. The moment changes by 0.0510 μB per eV there, so its last printed digit is worth 0.02 eV. In quadrature these give ± 0.02 eV, which is numerical only.

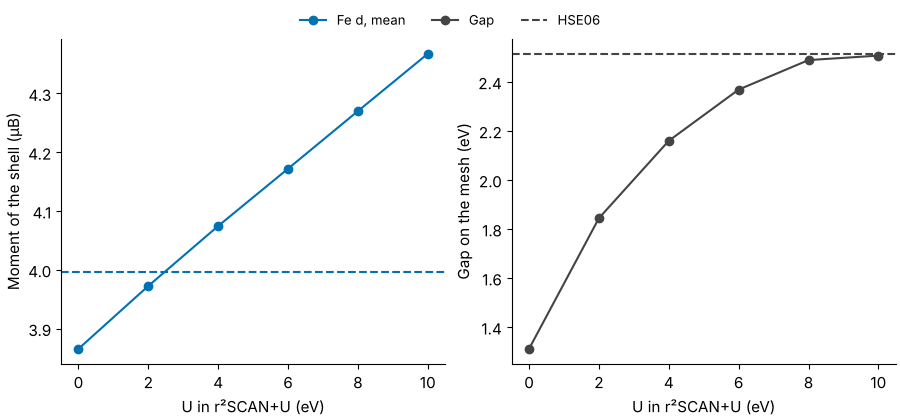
The open shell's moment (left) and the gap (right) in r²SCAN+U against U. The dashed lines are HSE06's values on the same cell and k-mesh.

### Linear response

The exact energy is straight between whole numbers of electrons, and a semilocal functional's is curved. DFT+U assumes that the same should hold for one shell. Linear response measures that curvature. The levels of one atom's shell are lowered by a small amount α, and the shell's electrons N are counted. With the density held the answer is χ₀ = dN/dα, which comes from the orbitals mixing anew, and in a metal also from their refilling. Once the density is self-consistent it is χ, which the electrons' repulsion has made smaller. Then U = 1/χ − 1/χ₀. In VASP the shift is LDAUTYPE = 3, whose LDAUU and LDAUJ lower the two spins' levels. It can't be joined with a U, so the state that answers is plain r²SCAN's. A meta-GGA's potential depends on the kinetic-energy density too, so that is held along with the density. The occupation matrices are held with them, which is why the bare count is read from the table of charges. Only the shifted atom's own answer is inverted, and not the matrix over all sites.

#### Fe (atom 9), in a cell of 42 atoms

The cell is the primitive one, which puts the shifted atom's nearest image 6.52 Å away, and the k-mesh is 3×2×2. The shifted atom is made a species of its own, so these outputs number the ions anew, with it as ion 1. Of the other Fe, ion 40 lies 6.68 Å from it, ion 41 lies 6.59 Å from it, ion 42 lies 3.92 Å from it.

The main lines of the ground state's input and its cycles, both from its last start if it needed several, the shell's occupation matrix for each spin, and the charges and moments:

```
ENCUT = 500
LASPH = True
LMAXMIX = 6
EDIFF = 8.4e-07
ISMEAR = 0
SIGMA = 0.03
ISPIN = 2
METAGGA = R2SCAN
LDAU = True
LDAUTYPE = 3
LDAUL = 2 -1 -1 -1 2
LDAUU = 0 0 0 0 0
LDAUJ = 0 0 0 0 0
ISTART = 0
ICHARG = 2
```

```
       N       E                     dE             d eps       ncg     rms          rms(c)
DAV:   1     0.438638420445E+04    0.43864E+04   -0.11772E+05 11615   0.395E+03
DAV:   2     0.667662884389E+03   -0.37187E+04   -0.34538E+04 12595   0.117E+03
DAV:   3    -0.363936953922E+03   -0.10316E+04   -0.95123E+03 13000   0.503E+02
DAV:   4    -0.619062060168E+03   -0.25513E+03   -0.24634E+03 12980   0.334E+02
DAV:   5    -0.666007466960E+03   -0.46945E+02   -0.46252E+02 13120   0.167E+02
DAV:   6    -0.673678532816E+03   -0.76711E+01   -0.75677E+01 13110   0.525E+01    0.559E+01
DAV:   7    -0.563289636294E+03    0.11039E+03   -0.14063E+02 12200   0.144E+02    0.222E+01
DAV:   8    -0.564326090876E+03   -0.10365E+01   -0.22377E+01 12950   0.398E+01    0.187E+01
DAV:   9    -0.563655407749E+03    0.67068E+00   -0.45683E+00 12410   0.221E+01    0.145E+01
DAV:  10    -0.563146820171E+03    0.50859E+00   -0.73059E+00 11500   0.279E+01    0.469E+00
DAV:  11    -0.563298312750E+03   -0.15149E+00   -0.12569E+00 12710   0.110E+01    0.337E+00
DAV:  12    -0.563301090337E+03   -0.27776E-02   -0.99739E-02 13010   0.243E+00    0.307E+00
DAV:  13    -0.563284403413E+03    0.16687E-01   -0.33776E-02 12270   0.193E+00    0.172E+00
DAV:  14    -0.563280622510E+03    0.37809E-02   -0.47167E-02 12540   0.187E+00    0.594E-01
DAV:  15    -0.563282685928E+03   -0.20634E-02   -0.11392E-02 12530   0.873E-01    0.445E-01
DAV:  16    -0.563283572573E+03   -0.88665E-03   -0.19257E-03 13110   0.639E-01    0.249E-01
DAV:  17    -0.563283572122E+03    0.45135E-06   -0.83975E-04 12210   0.206E-01    0.143E-01
DAV:  18    -0.563283743043E+03   -0.17092E-03   -0.45814E-04 12490   0.131E-01    0.733E-02
DAV:  19    -0.563283791611E+03   -0.48568E-04   -0.62883E-05 12500   0.937E-02    0.432E-02
DAV:  20    -0.563283801908E+03   -0.10297E-04   -0.30657E-05 12070   0.382E-02    0.344E-02
DAV:  21    -0.563283793702E+03    0.82062E-05   -0.66904E-06  8300   0.254E-02    0.104E-02
DAV:  22    -0.563283791848E+03    0.18534E-05   -0.10260E-05  8930   0.184E-02    0.615E-03
DAV:  23    -0.563283792181E+03   -0.33265E-06   -0.65049E-07  5700   0.132E-02
   1 F= -.56328379E+03 E0= -.56328379E+03  d E =-.211244E-56  mag=    19.9999
```

```
spin component  1
  0.9398 -0.0047  0.0029  0.0022 -0.0058
 -0.0047  0.9351  0.0032  0.0037  0.0039
  0.0029  0.0032  0.9371  0.0071  0.0004
  0.0022  0.0037  0.0071  0.9358  0.0007
 -0.0058  0.0039  0.0004  0.0007  0.9330
spin component  2
  0.2043 -0.0537  0.0346  0.0270 -0.0737
 -0.0537  0.1505  0.0450  0.0468  0.0523
  0.0346  0.0450  0.1761  0.0858  0.0088
  0.0270  0.0468  0.0858  0.1553  0.0071
 -0.0737  0.0523  0.0088  0.0071  0.1196
```

```
 total charge
# of ion       s       p       d       f       tot
    1        2.137   6.328   5.465   0.007  13.938
   40        2.137   6.328   5.465   0.007  13.938
   41        2.137   6.328   5.466   0.007  13.938
   42        2.137   6.328   5.466   0.007  13.938

 magnetization (x)
# of ion       s       p       d       f       tot
    1        0.017   0.015   3.866  -0.000   3.898
   40        0.017   0.015   3.866  -0.000   3.898
   41        0.017   0.015   3.865  -0.000   3.897
   42        0.017   0.015   3.865  -0.000   3.897
```

The two traces add to 4.6808 + 0.8058 = 5.4866 d electrons. The table of charges is a slightly different projection, and has 5.465. A run with the density held has this input, and a self-consistent one ICHARG = 1 in place of 11:

```
ENCUT = 500
LASPH = True
LMAXMIX = 6
EDIFF = 8.4e-07
ISMEAR = 0
SIGMA = 0.03
ISPIN = 2
METAGGA = R2SCAN
LDAU = True
LDAUTYPE = 3
LDAUL = 2 -1 -1 -1 2
LDAUU = 0.2 0.0 0.0 0.0 0.0
LDAUJ = 0.2 0.0 0.0 0.0 0.0
ISTART = 1
ICHARG = 11
```

With the density held, and LDAUU = 0 and LDAUJ = 0, which should give back the ground state:

```
DAV:   5    -0.563283791786E+03   -0.19143E-07   -0.19374E-07  5440   0.562E-03
DAV:   6    -0.563283791803E+03   -0.16396E-07   -0.16282E-07  5400   0.605E-03
   1 F= -.56328379E+03 E0= -.56328379E+03  d E =-.230722E-30  mag=    19.9999

 total charge
# of ion       s       p       d       f       tot
    1        2.137   6.328   5.465   0.007  13.938
   40        2.137   6.328   5.465   0.007  13.938
   41        2.137   6.328   5.466   0.007  13.938
   42        2.137   6.328   5.466   0.007  13.938

 magnetization (x)
# of ion       s       p       d       f       tot
    1        0.017   0.015   3.866  -0.000   3.898
   40        0.017   0.015   3.866  -0.000   3.898
   41        0.017   0.015   3.865  -0.000   3.897
   42        0.017   0.015   3.865  -0.000   3.897
```

With the density held, and LDAUU = 0.2 and LDAUJ = 0.2:

```
DAV:   5    -0.564387855865E+03   -0.14323E-06   -0.14340E-06  5570   0.142E-02
DAV:   6    -0.564387855961E+03   -0.95941E-07   -0.96040E-07  5410   0.116E-02
   1 F= -.56438786E+03 E0= -.56438786E+03  d E =-.872730E-32  mag=    19.9999

 total charge
# of ion       s       p       d       f       tot
    1        2.137   6.328   5.533   0.007  14.005
   40        2.137   6.328   5.465   0.007  13.938
   41        2.137   6.328   5.466   0.007  13.938
   42        2.137   6.328   5.466   0.007  13.938

 magnetization (x)
# of ion       s       p       d       f       tot
    1        0.017   0.015   3.808  -0.000   3.839
   40        0.017   0.015   3.866  -0.000   3.898
   41        0.017   0.015   3.865  -0.000   3.897
   42        0.017   0.015   3.865  -0.000   3.897
```

With the density held, and LDAUU = -0.2 and LDAUJ = -0.2:

```
DAV:   5    -0.562192747386E+03   -0.13128E-06   -0.13063E-06  5600   0.140E-02
DAV:   6    -0.562192747471E+03   -0.84754E-07   -0.85174E-07  5390   0.112E-02
   1 F= -.56219275E+03 E0= -.56219275E+03  d E =-.116027E-28  mag=    19.9999

 total charge
# of ion       s       p       d       f       tot
    1        2.137   6.328   5.404   0.007  13.876
   40        2.137   6.328   5.466   0.007  13.938
   41        2.137   6.328   5.466   0.007  13.938
   42        2.137   6.328   5.466   0.007  13.938

 magnetization (x)
# of ion       s       p       d       f       tot
    1        0.017   0.015   3.918  -0.000   3.950
   40        0.017   0.015   3.866  -0.000   3.898
   41        0.017   0.015   3.865  -0.000   3.897
   42        0.017   0.015   3.865  -0.000   3.897
```

Self-consistent, with LDAUU = 0.2 and LDAUJ = 0.2:

```
DAV:   9    -0.564382894590E+03    0.37474E-05   -0.78900E-07  5800   0.892E-03    0.218E-03
DAV:  10    -0.564382894562E+03    0.27630E-07   -0.31485E-07  5240   0.846E-03
   1 F= -.56438289E+03 E0= -.56438289E+03  d E =-.806318E-24  mag=    20.0000

spin component  1
  0.9398 -0.0047  0.0029  0.0022 -0.0058
 -0.0047  0.9352  0.0032  0.0037  0.0039
  0.0029  0.0032  0.9372  0.0071  0.0004
  0.0022  0.0037  0.0071  0.9359  0.0007
 -0.0058  0.0039  0.0004  0.0007  0.9330
spin component  2
  0.2084 -0.0545  0.0353  0.0275 -0.0750
 -0.0545  0.1537  0.0457  0.0475  0.0532
  0.0353  0.0457  0.1797  0.0871  0.0090
  0.0275  0.0475  0.0871  0.1585  0.0071
 -0.0750  0.0532  0.0090  0.0071  0.1221
```

The traces are 4.6811 + 0.8224 = 5.5035.

Self-consistent, with LDAUU = -0.2 and LDAUJ = -0.2:

```
DAV:   9    -0.562188054753E+03   -0.25542E-05   -0.64797E-07  5600   0.104E-02    0.259E-03
DAV:  10    -0.562188055057E+03   -0.30388E-06   -0.48060E-07  5370   0.803E-03
   1 F= -.56218806E+03 E0= -.56218806E+03  d E =-.349384E-20  mag=    20.0000

spin component  1
  0.9398 -0.0047  0.0029  0.0022 -0.0058
 -0.0047  0.9351  0.0032  0.0037  0.0040
  0.0029  0.0032  0.9371  0.0071  0.0004
  0.0022  0.0037  0.0071  0.9358  0.0007
 -0.0058  0.0040  0.0004  0.0007  0.9329
spin component  2
  0.2003 -0.0529  0.0339  0.0266 -0.0725
 -0.0529  0.1474  0.0443  0.0461  0.0514
  0.0339  0.0443  0.1725  0.0845  0.0086
  0.0266  0.0461  0.0845  0.1521  0.0071
 -0.0725  0.0514  0.0086  0.0071  0.1170
```

The traces are 4.6807 + 0.7893 = 5.4700.

With the density held, and LDAUU = 0.1 and LDAUJ = 0.1:

```
DAV:   5    -0.563834117216E+03   -0.10611E-06   -0.10580E-06  5440   0.116E-02
DAV:   6    -0.563834117292E+03   -0.75495E-07   -0.75755E-07  5420   0.106E-02
   1 F= -.56383412E+03 E0= -.56383412E+03  d E =-.418635E-31  mag=    19.9999

 total charge
# of ion       s       p       d       f       tot
    1        2.137   6.328   5.499   0.007  13.971
   40        2.137   6.328   5.465   0.007  13.938
   41        2.137   6.328   5.466   0.007  13.938
   42        2.137   6.328   5.466   0.007  13.938

 magnetization (x)
# of ion       s       p       d       f       tot
    1        0.017   0.015   3.838  -0.000   3.869
   40        0.017   0.015   3.866  -0.000   3.898
   41        0.017   0.015   3.865  -0.000   3.897
   42        0.017   0.015   3.865  -0.000   3.897
```

With the density held, and LDAUU = -0.1 and LDAUJ = -0.1:

```
DAV:   5    -0.562736717577E+03   -0.10854E-06   -0.10829E-06  5440   0.116E-02
DAV:   6    -0.562736717656E+03   -0.79392E-07   -0.79612E-07  5410   0.110E-02
   1 F= -.56273672E+03 E0= -.56273672E+03  d E =-.149815E-29  mag=    19.9999

 total charge
# of ion       s       p       d       f       tot
    1        2.137   6.328   5.434   0.007  13.906
   40        2.137   6.328   5.465   0.007  13.938
   41        2.137   6.328   5.466   0.007  13.938
   42        2.137   6.328   5.466   0.007  13.938

 magnetization (x)
# of ion       s       p       d       f       tot
    1        0.017   0.015   3.893  -0.000   3.924
   40        0.017   0.015   3.866  -0.000   3.898
   41        0.017   0.015   3.865  -0.000   3.897
   42        0.017   0.015   3.865  -0.000   3.897
```

Self-consistent, with LDAUU = 0.1 and LDAUJ = 0.1:

```
DAV:   9    -0.563832923226E+03    0.38611E-06   -0.38200E-07  5340   0.843E-03    0.980E-04
DAV:  10    -0.563832922977E+03    0.24898E-06   -0.24639E-07  5230   0.743E-03
   1 F= -.56383292E+03 E0= -.56383292E+03  d E =-.961376E-24  mag=    20.0000

spin component  1
  0.9398 -0.0047  0.0029  0.0022 -0.0058
 -0.0047  0.9352  0.0032  0.0037  0.0039
  0.0029  0.0032  0.9371  0.0071  0.0004
  0.0022  0.0037  0.0071  0.9358  0.0007
 -0.0058  0.0039  0.0004  0.0007  0.9330
spin component  2
  0.2064 -0.0541  0.0349  0.0273 -0.0744
 -0.0541  0.1521  0.0454  0.0472  0.0527
  0.0349  0.0454  0.1779  0.0865  0.0089
  0.0273  0.0472  0.0865  0.1569  0.0071
 -0.0744  0.0527  0.0089  0.0071  0.1208
```

The traces are 4.6809 + 0.8141 = 5.4950.

Self-consistent, with LDAUU = -0.1 and LDAUJ = -0.1:

```
DAV:   9    -0.562735504872E+03   -0.12479E-05   -0.42969E-07  5200   0.900E-03    0.107E-03
DAV:  10    -0.562735504853E+03    0.19223E-07   -0.36831E-07  5190   0.723E-03
   1 F= -.56273550E+03 E0= -.56273550E+03  d E =-.680073E-22  mag=    20.0000

spin component  1
  0.9398 -0.0047  0.0029  0.0022 -0.0058
 -0.0047  0.9351  0.0032  0.0037  0.0040
  0.0029  0.0032  0.9371  0.0071  0.0004
  0.0022  0.0037  0.0071  0.9358  0.0007
 -0.0058  0.0040  0.0004  0.0007  0.9330
spin component  2
  0.2023 -0.0533  0.0342  0.0268 -0.0731
 -0.0533  0.1490  0.0447  0.0465  0.0519
  0.0342  0.0447  0.1743  0.0852  0.0087
  0.0268  0.0465  0.0852  0.1537  0.0071
 -0.0731  0.0519  0.0087  0.0071  0.1183
```

The traces are 4.6808 + 0.7976 = 5.4784.

With the density held, and LDAUU = 0.2 and LDAUJ = -0.2:

```
DAV:   5    -0.564065090654E+03   -0.13644E-06   -0.13626E-06  5600   0.142E-02
DAV:   6    -0.564065090745E+03   -0.91415E-07   -0.91599E-07  5390   0.113E-02
   1 F= -.56406509E+03 E0= -.56406509E+03  d E =-.586105E-32  mag=    19.9999

 total charge
# of ion       s       p       d       f       tot
    1        2.137   6.328   5.413   0.007  13.886
   40        2.137   6.328   5.466   0.007  13.938
   41        2.137   6.328   5.466   0.007  13.938
   42        2.136   6.328   5.466   0.007  13.938

 magnetization (x)
# of ion       s       p       d       f       tot
    1        0.017   0.015   3.928  -0.000   3.959
   40        0.017   0.015   3.866  -0.000   3.898
   41        0.017   0.015   3.865  -0.000   3.897
   42        0.017   0.015   3.865  -0.000   3.897
```

With the density held, and LDAUU = -0.2 and LDAUJ = 0.2:

```
DAV:   5    -0.562515512598E+03   -0.13794E-06   -0.13777E-06  5570   0.140E-02
DAV:   6    -0.562515512687E+03   -0.89389E-07   -0.89616E-07  5410   0.114E-02
   1 F= -.56251551E+03 E0= -.56251551E+03  d E =-.168793E-28  mag=    19.9999

 total charge
# of ion       s       p       d       f       tot
    1        2.137   6.328   5.524   0.007  13.996
   40        2.137   6.328   5.465   0.007  13.938
   41        2.137   6.328   5.466   0.007  13.938
   42        2.137   6.328   5.466   0.007  13.938

 magnetization (x)
# of ion       s       p       d       f       tot
    1        0.017   0.015   3.798  -0.000   3.830
   40        0.017   0.015   3.866  -0.000   3.898
   41        0.017   0.015   3.865  -0.000   3.897
   42        0.017   0.015   3.865  -0.000   3.897
```

Self-consistent, with LDAUU = 0.2 and LDAUJ = -0.2:

```
DAV:  11    -0.564062161660E+03   -0.85654E-06   -0.91487E-07  5570   0.811E-03    0.177E-03
DAV:  12    -0.564062162185E+03   -0.52505E-06   -0.44980E-07  5050   0.989E-03
   1 F= -.56406216E+03 E0= -.56406216E+03  d E =-.118754E-20  mag=    20.0000

spin component  1
  0.9415 -0.0046  0.0028  0.0021 -0.0057
 -0.0046  0.9370  0.0031  0.0036  0.0039
  0.0028  0.0031  0.9389  0.0069  0.0004
  0.0021  0.0036  0.0069  0.9377  0.0007
 -0.0057  0.0039  0.0004  0.0007  0.9349
spin component  2
  0.1981 -0.0524  0.0335  0.0263 -0.0717
 -0.0524  0.1457  0.0439  0.0458  0.0509
  0.0335  0.0439  0.1706  0.0837  0.0086
  0.0263  0.0458  0.0837  0.1503  0.0071
 -0.0717  0.0509  0.0086  0.0071  0.1157
```

The traces are 4.6900 + 0.7804 = 5.4704.

Self-consistent, with LDAUU = -0.2 and LDAUJ = 0.2:

```
DAV:  12    -0.562512479652E+03    0.16297E-05   -0.72156E-07  5040   0.921E-03    0.908E-04
DAV:  13    -0.562512479813E+03   -0.16193E-06   -0.52835E-07  4990   0.105E-02
   1 F= -.56251248E+03 E0= -.56251248E+03  d E =-.522875E-18  mag=    20.0000

spin component  1
  0.9380 -0.0048  0.0030  0.0023 -0.0060
 -0.0048  0.9332  0.0033  0.0038  0.0040
  0.0030  0.0033  0.9352  0.0073  0.0004
  0.0023  0.0038  0.0073  0.9339  0.0007
 -0.0060  0.0040  0.0004  0.0007  0.9310
spin component  2
  0.2107 -0.0550  0.0357  0.0278 -0.0758
 -0.0550  0.1555  0.0462  0.0479  0.0537
  0.0357  0.0462  0.1818  0.0879  0.0090
  0.0278  0.0479  0.0879  0.1604  0.0071
 -0.0758  0.0537  0.0090  0.0071  0.1236
```

The traces are 4.6713 + 0.8320 = 5.5033.

For shifts of ±0.2 eV, χ₀ = (5.533 − 5.404) / 0.4 = 0.32250 and χ = (5.5035 − 5.4700) / 0.4 = 0.08375 electrons per eV. So U = 1/χ − 1/χ₀ = 11.94 − 3.10 = 8.84 eV, which the rounding of the printed numbers leaves uncertain by 0.05.

The energy falls by Nα + χα²/2, so the last cycles' energies give the same quantities by another road: χ₀ = (2 × (-563.2837918) − (-564.3878560) − (-562.1927475)) / 0.2² = 0.32550, and χ = (2 × (-563.2837922) − (-564.3828946) − (-562.1880551)) / 0.2² = 0.08413. From these U = 8.81 eV.

For shifts of ±0.1 eV, χ₀ = (5.499 − 5.434) / 0.2 = 0.32500 and χ = (5.4950 − 5.4784) / 0.2 = 0.08300 electrons per eV. So U = 1/χ − 1/χ₀ = 12.05 − 3.08 = 8.97 eV, which the rounding of the printed numbers leaves uncertain by 0.10.

The energy falls by Nα + χα²/2, so the last cycles' energies give the same quantities by another road: χ₀ = (2 × (-563.2837918) − (-563.8341173) − (-562.7367177)) / 0.1² = 0.32513, and χ = (2 × (-563.2837922) − (-563.8329230) − (-562.7355049)) / 0.1² = 0.08435. From these U = 8.78 eV.

For Hund's J the two spins are counted apart. With the density held they are half the sum and half the difference of the charge and the moment.

| Run | Lowering of ↑ (eV) | Of ↓ (eV) | ↑ electrons | ↓ electrons |
| --- | --- | --- | --- | --- |
| bare | 0.2 | 0.2 | 4.6705 | 0.8625 |
| bare | -0.2 | -0.2 | 4.6610 | 0.7430 |
| bare | 0.2 | -0.2 | 4.6705 | 0.7425 |
| bare | -0.2 | 0.2 | 4.6610 | 0.8630 |
| screened | 0.2 | 0.2 | 4.6811 | 0.8224 |
| screened | -0.2 | -0.2 | 4.6807 | 0.7893 |
| screened | 0.2 | -0.2 | 4.6900 | 0.7804 |
| screened | -0.2 | 0.2 | 4.6713 | 0.8320 |

Half the sum of the two kinds of shift's slopes is the answer to ↑ alone, and half their difference that to ↓ alone. With a row for each spin that answers and a column for each that is shifted, χ₀ = [[0.0238, 0.0000], [-0.0012, 0.3000]] and χ = [[0.0239, -0.0229], [-0.0231, 0.1059]]. Then f = χ⁻¹ − χ₀⁻¹ = [[10.86, 11.44], [11.39, 8.61]] eV, and J = (f↑↓ + f↓↑ − f↑↑ − f↓↓) / 4 = 0.84 eV. With no numerical error f↑↓ and f↓↑ would be equal. That formula weighs the two spins equally. Under opposite shifts they really change by a = 0.0468 and b = -0.1290 per eV, and with those weights J = −((f↑↑ − f↓↑)a + (f↑↓ − f↓↓)b) / (2(a − b)) = 1.11 eV. The latter is the one quoted, and moving the printed numbers at random by their rounding moves it by 0.124 eV.

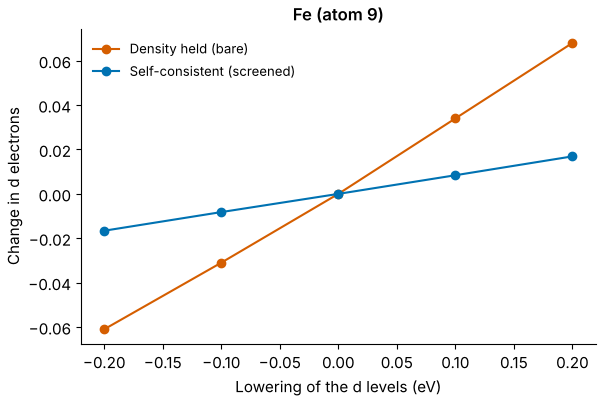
The electrons that one atom's shell gains as its levels are lowered, in the cell of 42 atoms. U is the inverse slope of the screened line less that of the bare one.

#### Results of the linear response

Fe (atom 9) has U = 8.84 eV in the cell of 42 atoms, from the counts. Its errors are 0.05 eV from the printed digits, 0.03 eV from the difference between counts and energies, 0.03 eV from halving the shift (by the energies), or 0.06 eV in quadrature. Its J is 1.11 ± 0.30 eV, with 0.12 from the printed digits, 0.27 from the weighting of the spins.

### The U that is adopted

All of this crystal's polymorphs share one U for each element, so that their results can be compared. It was fixed on polymorph S90, and is rounded to 0.1 eV. Fe takes the U that matches HSE06's moment, since a d shell's sharing of electrons with its neighbours sets bond lengths and magnetic couplings.

| Element | U (eV) | Fixed by |
| --- | --- | --- |
| Fe | 2.2 | HSE06's moment |

That U was fixed without the runs above, on state S90 of polymorph S90, which gave this scan.

| Functional | Fe d, mean (μB) | Gap (eV) |
| --- | --- | --- |
| r²SCAN+U, U = 0 eV | 3.750 | 1.573 |
| r²SCAN+U, U = 2 eV | 3.885 | 2.005 |
| r²SCAN+U, U = 4 eV | 4.011 | 2.162 |
| r²SCAN+U, U = 6 eV | 4.131 | 2.213 |
| r²SCAN+U, U = 8 eV | 4.242 | 2.237 |
| r²SCAN+U, U = 10 eV | 4.346 | 2.253 |
| HSE06 | 3.899 | 2.782 |

#### Matching, in state S90

HSE06's gap is 2.7817 eV, and the scan's gaps run from 1.5728 to 2.2526 eV. No two neighbouring runs with a gap and HSE06's spin state lie on either side of it, so the gap fixes no U.

Fe's mean moment is 3.8990 μB in HSE06, and 3.8850 and 4.0110 at U = 2 and 4 eV. So U = 2 + 2 × (3.8990 − 3.8850) / (4.0110 − 3.8850) = 2.22 eV. Atom by atom the same working gives 2.22, 2.22, and those that match have a standard deviation of 0.00 eV. The moment changes by 0.0630 μB per eV there, so its last printed digit is worth 0.02 eV. In quadrature these give ± 0.02 eV, which is numerical only.

### Wall times of this state's scan and responses

```
VASP, r²SCAN+U at U = 4 eV, begun from free atoms: 42 atoms, 2×1×1 k-mesh, 212 s with any restarts, on 60 CPU cores (Intel(R) Xeon(R) Processor)
VASP, r²SCAN+U at U = 2 eV, begun from another U's orbitals: 42 atoms, 2×1×1 k-mesh, 132 s with any restarts, on 60 CPU cores (Intel(R) Xeon(R) Processor)
VASP, r²SCAN+U at U = 0 eV, begun from another U's orbitals: 42 atoms, 2×1×1 k-mesh, 151 s with any restarts, on 60 CPU cores (Intel(R) Xeon(R) Processor)
VASP, r²SCAN+U at U = 6 eV, begun from another U's orbitals: 42 atoms, 2×1×1 k-mesh, 126 s with any restarts, on 60 CPU cores (Intel(R) Xeon(R) Processor)
VASP, r²SCAN+U at U = 8 eV, begun from another U's orbitals: 42 atoms, 2×1×1 k-mesh, 123 s with any restarts, on 60 CPU cores (Intel(R) Xeon(R) Processor)
VASP, r²SCAN+U at U = 10 eV, begun from another U's orbitals: 42 atoms, 2×1×1 k-mesh, 134 s with any restarts, on 60 CPU cores (Intel(R) Xeon(R) Processor)
VASP, HSE06, begun from r²SCAN+U's orbitals: 42 atoms, 2×1×1 k-mesh, 694 s with any restarts, on 32 CPU cores (Intel(R) Xeon(R) Processor)
VASP, r²SCAN's ground state, from free atoms: 42 atoms, 3×2×2 k-mesh, 1008 s with any restarts, on 60 CPU cores (AMD EPYC)
VASP, r²SCAN, with the density held, after a shift of 0 eV on atom 9: 42 atoms, 3×2×2 k-mesh, 160 s with any restarts, on 60 CPU cores (AMD EPYC)
VASP, r²SCAN, with the density held, after a shift of 0.2 eV on atom 9: 42 atoms, 3×2×2 k-mesh, 197 s with any restarts, on 60 CPU cores (AMD EPYC)
VASP, r²SCAN, with the density held, after a shift of -0.2 eV on atom 9: 42 atoms, 3×2×2 k-mesh, 195 s with any restarts, on 60 CPU cores (AMD EPYC)
VASP, r²SCAN, self-consistent, after a shift of 0.2 eV on atom 9: 42 atoms, 3×2×2 k-mesh, 373 s with any restarts, on 60 CPU cores (AMD EPYC)
VASP, r²SCAN, self-consistent, after a shift of -0.2 eV on atom 9: 42 atoms, 3×2×2 k-mesh, 416 s with any restarts, on 60 CPU cores (AMD EPYC)
VASP, r²SCAN, with the density held, after a shift of 0.1 eV on atom 9: 42 atoms, 3×2×2 k-mesh, 199 s with any restarts, on 60 CPU cores (AMD EPYC)
VASP, r²SCAN, with the density held, after a shift of -0.1 eV on atom 9: 42 atoms, 3×2×2 k-mesh, 198 s with any restarts, on 60 CPU cores (AMD EPYC)
VASP, r²SCAN, self-consistent, after a shift of 0.1 eV on atom 9: 42 atoms, 3×2×2 k-mesh, 356 s with any restarts, on 60 CPU cores (AMD EPYC)
VASP, r²SCAN, self-consistent, after a shift of -0.1 eV on atom 9: 42 atoms, 3×2×2 k-mesh, 355 s with any restarts, on 60 CPU cores (AMD EPYC)
VASP, r²SCAN, with the density held, after opposite shifts of 0.2 eV on atom 9: 42 atoms, 3×2×2 k-mesh, 190 s with any restarts, on 60 CPU cores (AMD EPYC)
VASP, r²SCAN, with the density held, after opposite shifts of -0.2 eV on atom 9: 42 atoms, 3×2×2 k-mesh, 195 s with any restarts, on 60 CPU cores (AMD EPYC)
VASP, r²SCAN, self-consistent, after opposite shifts of 0.2 eV on atom 9: 42 atoms, 3×2×2 k-mesh, 406 s with any restarts, on 60 CPU cores (AMD EPYC)
VASP, r²SCAN, self-consistent, after opposite shifts of -0.2 eV on atom 9: 42 atoms, 3×2×2 k-mesh, 442 s with any restarts, on 60 CPU cores (AMD EPYC)
```

### Limits

The open shells' moments start parallel. That need not be the lowest spin order, so gaps in another order or on another k-mesh will differ. There is no spin–orbit coupling, and the atoms are held where r²SCAN+rVV10 put them. The runs leave out rVV10. A U belongs to the projectors on which it acts, here those of VASP's Fe_sv_GW, and doesn't carry over to another code or another PAW file. Only the atoms named were shifted. Any other kind of site may answer differently, which the errors leave out. A matched U is a fit to HSE06, and the linear response's is a curvature of r²SCAN's energy, so the two need not agree, and neither's error covers their difference. The response is from one cell only, whose size is untested, for Fe (atom 9). The adopted U was fixed earlier, on state S90 of polymorph S90, and can differ from this state's.

## Charges and bonding of Li4Fe2SnBr14 in polymorph S20

It is one ordered structure, in space group P-1.

Bader's analysis divides space at the surfaces across which the electron density has no gradient, so that each nucleus has a basin. The basins were found in the density of all electrons, rebuilt from the projector-augmented waves, with the weights of Yu and Trinkle in critic2. The smooth valence density was then added up in them, since a grid can't resolve the cusps at the nuclei.

The cell has 42 atoms, and these vectors in Å, which fix the axes x, y and z and all fractional coordinates: a₁ = (6.5210, -0.0064, 0.0010); a₂ = (-1.0723, 13.7026, 0.0403); a₃ = (-3.2503, -5.5311, 12.1508). The density is that of r²SCAN+rVV10 in VASP at 600 eV, on a 4×2×2 mesh of k-points, and is tabulated on a grid of 120×240×240 points. A Hubbard U − J of 2.2 eV on the d shell of Fe is added, as calculated in VASP for this composition, chosen within the range tried to match HSE06's moment, and the structure is kept as it was relaxed, without a U and with the relaxation's own spins. The spins are in the lowest collinear order that was found for a cell of 42 atoms, with opposed sublattices.

```
       N       E                     dE             d eps       ncg     rms          rms(c)
DAV:   1     0.386776368524E+04    0.38678E+04   -0.14574E+05 18705   0.459E+03
DAV:   2     0.352175693776E+03   -0.35156E+04   -0.33490E+04 18360   0.141E+03
DAV:   3    -0.455631391039E+03   -0.80781E+03   -0.77271E+03 18720   0.447E+02
DAV:   4    -0.619008365284E+03   -0.16338E+03   -0.15993E+03 18720   0.230E+02
DAV:   5    -0.649391025114E+03   -0.30383E+02   -0.30028E+02 18720   0.112E+02
DAV:   6    -0.655286653733E+03   -0.58956E+01   -0.58299E+01 18720   0.507E+01    0.557E+01
DAV:   7    -0.550499796609E+03    0.10479E+03   -0.25253E+02 16650   0.184E+02    0.216E+01
DAV:   8    -0.551457141577E+03   -0.95734E+00   -0.28434E+01 18720   0.554E+01    0.187E+01
DAV:   9    -0.551083064892E+03    0.37408E+00   -0.50490E+00 18450   0.153E+01    0.162E+01
DAV:  10    -0.550688816788E+03    0.39425E+00   -0.96877E+00 16395   0.461E+01    0.484E+00
DAV:  11    -0.550747033797E+03   -0.58217E-01   -0.14354E+00 17895   0.192E+01    0.312E+00
DAV:  12    -0.550745426676E+03    0.16071E-02   -0.19152E-01 18510   0.417E+00    0.259E+00
DAV:  13    -0.550729135047E+03    0.16292E-01   -0.58380E-02 18510   0.327E+00    0.138E+00
DAV:  14    -0.550735482577E+03   -0.63475E-02   -0.34791E-02 18000   0.213E+00    0.572E-01
DAV:  15    -0.550735944004E+03   -0.46143E-03   -0.94271E-03 18120   0.157E+00    0.312E-01
DAV:  16    -0.550736062053E+03   -0.11805E-03   -0.26675E-03 18240   0.551E-01    0.122E-01
DAV:  17    -0.550736166505E+03   -0.10445E-03   -0.42443E-04 18180   0.185E-01    0.106E-01
DAV:  18    -0.550736233000E+03   -0.66496E-04   -0.15688E-04 14700   0.837E-02    0.303E-02
DAV:  19    -0.550736211438E+03    0.21563E-04   -0.10583E-05  7920   0.631E-02    0.216E-02
DAV:  20    -0.550736199696E+03    0.11742E-04   -0.15437E-05  7920   0.498E-02
   1 F= -.55073620E+03 E0= -.55073620E+03  d E =-.239144E-19  mag=    -0.0000
```

This is critic2's table, with the atoms in order of atomic number. Volumes are in bohr³, each of 0.14818 Å³. The last column has the valence electrons in each basin, and the columns cp, ncp and mult, which label the sites, aren't used. Nor are Pop and Lap, the sums of the whole density and its Laplacian, which the cusps spoil.

```
* Integrated atomic properties
# Integrable properties 1 to 4
# Id   cp   ncp   Name  Z   mult     Volume            Pop             Lap          electrons
  1    1    1      Li   3   --   2.53307845E+01  2.09519642E+00 -4.16369384E-01  2.09533604E+00
  2    2    1      Li   3   --   2.53307845E+01  2.09519642E+00 -4.16369384E-01  2.09533604E+00
  3    3    2      Li   3   --   2.57405024E+01  2.09354477E+00  1.45680310E-01  2.09357307E+00
  4    4    2      Li   3   --   2.57405024E+01  2.09354477E+00  1.45680311E-01  2.09357307E+00
  5    5    3      Li   3   --   2.53829833E+01  2.09530832E+00  3.73815169E-01  2.09528715E+00
  6    6    3      Li   3   --   2.53829833E+01  2.09530832E+00  3.73815169E-01  2.09528715E+00
  7    7    4      Li   3   --   2.57572081E+01  2.09338337E+00  1.79465308E-01  2.09346821E+00
  8    8    4      Li   3   --   2.57572081E+01  2.09338337E+00  1.79465308E-01  2.09346821E+00
  9    9    5      Fe   26  --   7.00907743E+01  2.54704308E+01  1.61786340E-01  1.45080707E+01
  10   10   5      Fe   26  --   7.00907743E+01  2.54704308E+01  1.61786340E-01  1.45080707E+01
  11   11   6      Fe   26  --   7.01699943E+01  2.39575560E+01 -5.09765063E-02  1.45086453E+01
  12   12   6      Fe   26  --   7.01699943E+01  2.39575560E+01 -5.09765064E-02  1.45086453E+01
  13   13   7      Br   35  --   2.40741877E+02  3.55599727E+01  9.94169020E-01  7.60114165E+00
  14   14   7      Br   35  --   2.40741877E+02  3.55599727E+01  9.94169020E-01  7.60114165E+00
  15   15   8      Br   35  --   2.28272966E+02  3.57514323E+01 -2.28714499E+00  7.58110611E+00
  16   16   8      Br   35  --   2.28272966E+02  3.57514323E+01 -2.28714499E+00  7.58110611E+00
  17   17   9      Br   35  --   2.44926398E+02  3.64443899E+01 -2.40561941E-01  7.62116236E+00
  18   18   9      Br   35  --   2.44926398E+02  3.64443899E+01 -2.40561935E-01  7.62116236E+00
  19   19   10     Br   35  --   2.40060133E+02  4.13500533E+01 -1.05283518E+01  7.58768103E+00
  20   20   11     Br   35  --   2.45120329E+02  3.46967555E+01  4.53918360E-01  7.60378489E+00
  21   21   11     Br   35  --   2.45120329E+02  3.46967555E+01  4.53918360E-01  7.60378489E+00
  22   22   12     Br   35  --   2.43927539E+02  3.43601416E+01  7.21124146E-01  7.62245442E+00
  23   23   12     Br   35  --   2.43927539E+02  3.43601416E+01  7.21124146E-01  7.62245442E+00
  24   24   13     Br   35  --   2.24082345E+02  3.45466329E+01 -6.65583164E-01  7.57533546E+00
  25   25   13     Br   35  --   2.24082345E+02  3.45466329E+01 -6.65583162E-01  7.57533546E+00
  26   26   10     Br   35  --   2.40060133E+02  4.13500533E+01 -1.05283518E+01  7.58768103E+00
  27   27   14     Br   35  --   2.42712649E+02  3.47871147E+01  1.66069794E+00  7.60305991E+00
  28   28   14     Br   35  --   2.42712649E+02  3.47871147E+01  1.66069794E+00  7.60305991E+00
  29   29   15     Br   35  --   2.25195756E+02  3.53739669E+01  5.86826089E-01  7.57933514E+00
  30   30   15     Br   35  --   2.25195756E+02  3.53739669E+01  5.86826088E-01  7.57933514E+00
  31   31   16     Br   35  --   2.44222985E+02  3.43903026E+01 -4.57457797E-01  7.62265736E+00
  32   32   16     Br   35  --   2.44222985E+02  3.43903026E+01 -4.57457798E-01  7.62265736E+00
  33   33   17     Br   35  --   2.37593030E+02  3.43621578E+01 -1.24022385E+00  7.58885637E+00
  34   34   18     Br   35  --   2.42926870E+02  3.46150730E+01  5.12353102E+00  7.60458291E+00
  35   35   18     Br   35  --   2.42926870E+02  3.46150730E+01  5.12353102E+00  7.60458291E+00
  36   36   19     Br   35  --   2.42826878E+02  3.77925786E+01  7.66789719E+00  7.61896854E+00
  37   37   19     Br   35  --   2.42826878E+02  3.77925786E+01  7.66789719E+00  7.61896854E+00
  38   38   20     Br   35  --   2.24975024E+02  3.42599698E+01 -2.76242581E-01  7.57733503E+00
  39   39   20     Br   35  --   2.24975024E+02  3.42599698E+01 -2.76242580E-01  7.57733503E+00
  40   40   17     Br   35  --   2.37593030E+02  3.43621578E+01 -1.24022385E+00  7.58885637E+00
  41   41   21     Sn   50  --   9.81624771E+01  5.22605555E+01 -1.90599886E+00  1.22181586E+01
  42   42   21     Sn   50  --   9.81624771E+01  5.22605555E+01 -1.90599886E+00  1.22181586E+01
------------------------------------------------------------------------------------------------
  Sum                            7.33643900E+03  1.21671303E+03  7.15072446E-12  3.12000000E+02
```

critic2 took 18.8 s, reading the grids included, with 16 threads (Intel(R) Xeon(R) Processor).

The basins hold 312.000 of the cell's 312 valence electrons, and fill 1087.15 of its 1087.15 Å³. An atom's charge is the valence count that the calculation gives it, less the electrons N in its basin. Its radius is that of a sphere of the basin's volume.

The moments are sums of VASP's spin density in soft-edged spheres round the atoms, as large as can be without overlapping (radii Fe 1.11 Å, Br 1.11 Å). They miss the spin between the spheres, so they can lie below VASP's projected moments.

| Site | Atoms | Fractional position | Valence | N | Charge (e) | Volume (Å³) | Radius (Å) | Moment in a sphere (μB) |
| --- | --- | --- | --- | --- | --- | --- | --- | --- |
| Li1 | 2 | 0.995 0.251 0.246 | 3 | 2.095 | +0.905 | 3.75 | 0.96 | 0.00, 0.00 |
| Li2 | 2 | 0.424 0.251 0.106 | 3 | 2.094 | +0.906 | 3.81 | 0.97 | 0.00, 0.00 |
| Li3 | 2 | 0.858 0.750 0.461 | 3 | 2.095 | +0.905 | 3.76 | 0.96 | 0.00, 0.00 |
| Li4 | 2 | 0.289 0.748 0.320 | 3 | 2.094 | +0.906 | 3.82 | 0.97 | 0.00, 0.00 |
| Fe1 | 2 | 0.140 0.749 0.026 | 16 | 14.508 | +1.492 | 10.39 | 1.35 | +4.03, -4.03 |
| Fe2 | 2 | 0.278 0.250 0.811 | 16 | 14.509 | +1.491 | 10.40 | 1.35 | -4.03, +4.03 |
| Sn | 2 | 0.432 0.750 0.608 | 14 | 12.218 | +1.782 | 14.55 | 1.51 | 0.00, 0.00 |
| Br1 | 2 | 0.290 0.129 0.201 | 7 | 7.601 | -0.601 | 35.67 | 2.04 | 0.00, 0.00 |
| Br2 | 2 | 0.132 0.135 0.909 | 7 | 7.581 | -0.581 | 33.83 | 2.01 | -0.16, +0.16 |
| Br3 | 2 | 0.277 0.871 0.954 | 7 | 7.621 | -0.621 | 36.29 | 2.05 | +0.13, -0.13 |
| Br4 | 2 | 0.849 0.129 0.341 | 7 | 7.588 | -0.588 | 35.57 | 2.04 | 0.00, 0.00 |
| Br5 | 2 | 0.432 0.128 0.481 | 7 | 7.604 | -0.604 | 36.32 | 2.05 | 0.00, 0.00 |
| Br6 | 2 | 0.880 0.628 0.851 | 7 | 7.622 | -0.622 | 36.15 | 2.05 | +0.13, -0.13 |
| Br7 | 2 | 0.431 0.864 0.220 | 7 | 7.575 | -0.575 | 33.21 | 1.99 | +0.16, -0.16 |
| Br8 | 2 | 0.154 0.628 0.416 | 7 | 7.603 | -0.603 | 35.97 | 2.05 | 0.00, 0.00 |
| Br9 | 2 | 0.994 0.634 0.122 | 7 | 7.579 | -0.579 | 33.37 | 2.00 | +0.16, -0.16 |
| Br10 | 2 | 0.415 0.372 0.740 | 7 | 7.623 | -0.623 | 36.19 | 2.05 | -0.13, +0.13 |
| Br11 | 2 | 0.713 0.630 0.556 | 7 | 7.589 | -0.589 | 35.21 | 2.03 | 0.00, 0.00 |
| Br12 | 2 | 0.295 0.628 0.696 | 7 | 7.605 | -0.605 | 36.00 | 2.05 | 0.00, 0.00 |
| Br13 | 2 | 0.018 0.129 0.637 | 7 | 7.619 | -0.619 | 35.98 | 2.05 | -0.13, +0.13 |
| Br14 | 2 | 0.570 0.366 0.006 | 7 | 7.577 | -0.577 | 33.34 | 2.00 | -0.16, +0.16 |

For an error bar the charges were found again in r²SCAN+U with lighter settings: 500 eV, a 2×1×1 mesh, a grid of 90×192×192 points and no rVV10.

```
* Integrated atomic properties
# Integrable properties 1 to 4
# Id   cp   ncp   Name  Z   mult     Volume            Pop             Lap          electrons
  1    1    1      Li   3   --   2.55645612E+01  2.09562055E+00  3.57288614E-02  2.09605021E+00
  2    2    1      Li   3   --   2.55645612E+01  2.09562055E+00  3.57288614E-02  2.09605021E+00
  3    3    2      Li   3   --   2.59756754E+01  2.09483683E+00  3.27134042E-01  2.09415400E+00
  4    4    2      Li   3   --   2.59756754E+01  2.09483683E+00  3.27134042E-01  2.09415400E+00
  5    5    3      Li   3   --   2.56146725E+01  2.09578554E+00 -2.69629714E-01  2.09594879E+00
  6    6    3      Li   3   --   2.56146725E+01  2.09578554E+00 -2.69629714E-01  2.09594879E+00
  7    7    4      Li   3   --   2.60036345E+01  2.09402573E+00 -4.29804462E-02  2.09424129E+00
  8    8    4      Li   3   --   2.60036345E+01  2.09402573E+00 -4.29804461E-02  2.09424129E+00
  9    9    5      Fe   26  --   6.98284535E+01  2.48820388E+01  7.90773258E-01  1.45010082E+01
  10   10   5      Fe   26  --   6.98284535E+01  2.48820388E+01  7.90773258E-01  1.45010082E+01
  11   11   6      Fe   26  --   6.99071712E+01  2.67300199E+01  3.54395526E-01  1.45015209E+01
  12   12   6      Fe   26  --   6.99071712E+01  2.67300199E+01  3.54395526E-01  1.45015209E+01
  13   13   7      Br   35  --   2.40611756E+02  3.47285376E+01  2.14023949E-01  7.59970568E+00
  14   14   7      Br   35  --   2.40611756E+02  3.47285376E+01  2.14023949E-01  7.59970568E+00
  15   15   8      Br   35  --   2.28337751E+02  3.44366331E+01 -3.25229777E+00  7.58470328E+00
  16   16   8      Br   35  --   2.28337751E+02  3.44366331E+01 -3.25229777E+00  7.58470328E+00
  17   17   9      Br   35  --   2.44990576E+02  4.25802434E+01 -2.35559968E+00  7.62233718E+00
  18   18   9      Br   35  --   2.44990576E+02  4.25802434E+01 -2.35559968E+00  7.62233718E+00
  19   19   10     Br   35  --   2.39844742E+02  3.40196840E+01  7.51410477E+00  7.58586229E+00
  20   20   11     Br   35  --   2.45039154E+02  3.41630480E+01 -2.96782933E+00  7.60229595E+00
  21   21   11     Br   35  --   2.45039154E+02  3.41630480E+01 -2.96782933E+00  7.60229595E+00
  22   22   12     Br   35  --   2.43943011E+02  3.42551730E+01 -1.21338060E+00  7.62366862E+00
  23   23   12     Br   35  --   2.43943011E+02  3.42551730E+01 -1.21338060E+00  7.62366862E+00
  24   24   13     Br   35  --   2.24089875E+02  3.50158992E+01 -9.30492746E-01  7.57823241E+00
  25   25   13     Br   35  --   2.24089875E+02  3.50158992E+01 -9.30492747E-01  7.57823241E+00
  26   26   10     Br   35  --   2.39844742E+02  3.40196840E+01  7.51410477E+00  7.58586229E+00
  27   27   14     Br   35  --   2.42585851E+02  3.60191786E+01 -2.46294144E+00  7.60192129E+00
  28   28   14     Br   35  --   2.42585851E+02  3.60191786E+01 -2.46294144E+00  7.60192129E+00
  29   29   15     Br   35  --   2.25249213E+02  3.40311426E+01  7.32472567E-01  7.58261851E+00
  30   30   15     Br   35  --   2.25249213E+02  3.40311426E+01  7.32472567E-01  7.58261851E+00
  31   31   16     Br   35  --   2.44271864E+02  3.41885428E+01  4.04953409E-01  7.62348039E+00
  32   32   16     Br   35  --   2.44271864E+02  3.41885428E+01  4.04953410E-01  7.62348039E+00
  33   33   17     Br   35  --   2.37376422E+02  3.65443956E+01  5.07426843E+00  7.58701393E+00
  34   34   18     Br   35  --   2.42848638E+02  3.41109787E+01 -1.37030199E+00  7.60327926E+00
  35   35   18     Br   35  --   2.42848638E+02  3.41109787E+01 -1.37030199E+00  7.60327926E+00
  36   36   19     Br   35  --   2.42839416E+02  3.41305257E+01 -5.82920501E-01  7.62006807E+00
  37   37   19     Br   35  --   2.42839416E+02  3.41305257E+01 -5.82920502E-01  7.62006807E+00
  38   38   20     Br   35  --   2.24980889E+02  3.60678669E+01 -1.50282259E+00  7.58020692E+00
  39   39   20     Br   35  --   2.24980889E+02  3.60678669E+01 -1.50282259E+00  7.58020692E+00
  40   40   17     Br   35  --   2.37376422E+02  3.65443956E+01  5.07426843E+00  7.58701393E+00
  41   41   21     Sn   50  --   9.83161753E+01  4.73899642E+01  1.50334201E+00  1.22216798E+01
  42   42   21     Sn   50  --   9.83161753E+01  4.73899642E+01  1.50334201E+00  1.22216798E+01
------------------------------------------------------------------------------------------------
  Sum                            7.33643900E+03  1.20334828E+03  4.60076421E-13  3.11999994E+02
```

critic2 took 10.5 s, reading the grids included, with 16 threads (Intel(R) Xeon(R) Processor).

Then they were found with those settings in the hybrid HSE06, with no U.

```
       N       E                     dE             d eps       ncg     rms          rms(c)
DAV:   1    -0.197023735219E+03   -0.19702E+03   -0.52249E+00  2040   0.182E+01    0.207E+00
DAV:   2    -0.197058549078E+03   -0.34814E-01   -0.38177E-01  2760   0.561E+00    0.152E+00
DAV:   3    -0.197053888721E+03    0.46604E-02   -0.21491E-02  2280   0.198E+00    0.108E+00
DAV:   4    -0.197049692941E+03    0.41958E-02   -0.78927E-03  2040   0.627E-01    0.760E-01
DAV:   5    -0.197048442385E+03    0.12506E-02   -0.49113E-03  1800   0.629E-01    0.543E-01
DAV:   6    -0.197048650204E+03   -0.20782E-03   -0.35818E-03  1320   0.315E-01    0.407E-01
DAV:   7    -0.197048750422E+03   -0.10022E-03   -0.60057E-04  1080   0.440E-01    0.300E-01
DAV:   8    -0.197048960626E+03   -0.21020E-03   -0.17004E-03  1200   0.294E-01    0.207E-01
DAV:   9    -0.197049098204E+03   -0.13758E-03   -0.30191E-04  1080   0.243E-01    0.152E-01
DAV:  10    -0.197049188251E+03   -0.90047E-04   -0.30726E-04   900   0.217E-01    0.113E-01
DAV:  11    -0.197049253877E+03   -0.65626E-04   -0.25483E-04  1020   0.253E-01    0.836E-02
DAV:  12    -0.197049306282E+03   -0.52405E-04   -0.22971E-04   900   0.202E-01    0.624E-02
DAV:  13    -0.197049346032E+03   -0.39751E-04   -0.19321E-04  1020   0.222E-01    0.463E-02
DAV:  14    -0.197049377683E+03   -0.31650E-04   -0.16891E-04   960   0.177E-01
   1 F= -.19704938E+03 E0= -.19704938E+03  d E =-.150677E-22  mag=    -0.0000
```

```
* Integrated atomic properties
# Integrable properties 1 to 4
# Id   cp   ncp   Name  Z   mult     Volume            Pop             Lap          electrons
  1    1    1      Li   3   --   2.59536163E+01  2.10311907E+00  3.83674253E-02  2.10344412E+00
  2    2    1      Li   3   --   2.59536276E+01  2.10311853E+00  3.83615899E-02  2.10344422E+00
  3    3    2      Li   3   --   2.63802827E+01  2.10229836E+00  3.67654422E-01  2.10147771E+00
  4    4    2      Li   3   --   2.63803070E+01  2.10229828E+00  3.67644327E-01  2.10147788E+00
  5    5    3      Li   3   --   2.60037305E+01  2.10322314E+00 -3.11176514E-01  2.10328572E+00
  6    6    3      Li   3   --   2.60037817E+01  2.10322619E+00 -3.11168246E-01  2.10328607E+00
  7    7    4      Li   3   --   2.64039999E+01  2.10140115E+00 -8.53611345E-02  2.10148883E+00
  8    8    4      Li   3   --   2.64040700E+01  2.10140330E+00 -8.53668929E-02  2.10148914E+00
  9    9    5      Fe   26  --   7.04541787E+01  2.48866699E+01  6.23499647E-01  1.45057042E+01
  10   10   5      Fe   26  --   7.04541288E+01  2.48866685E+01  6.23466308E-01  1.45057012E+01
  11   11   6      Fe   26  --   7.05316770E+01  2.67343188E+01  2.59097120E-01  1.45061996E+01
  12   12   6      Fe   26  --   7.05316467E+01  2.67343259E+01  2.59145925E-01  1.45061982E+01
  13   13   7      Br   35  --   2.40506472E+02  3.47288886E+01  2.33013655E-01  7.60009854E+00
  14   14   7      Br   35  --   2.40506564E+02  3.47288846E+01  2.33036851E-01  7.60010103E+00
  15   15   8      Br   35  --   2.28098017E+02  3.44348700E+01 -3.30136357E+00  7.58250386E+00
  16   16   8      Br   35  --   2.28098129E+02  3.44348685E+01 -3.30145689E+00  7.58250596E+00
  17   17   9      Br   35  --   2.44721563E+02  4.25761005E+01 -1.85110747E+00  7.61806988E+00
  18   18   9      Br   35  --   2.44721520E+02  4.25761021E+01 -1.85090747E+00  7.61806987E+00
  19   19   10     Br   35  --   2.39764760E+02  3.40196266E+01  7.25012620E+00  7.58595829E+00
  20   20   11     Br   35  --   2.44995054E+02  3.41640130E+01 -2.77630868E+00  7.60332396E+00
  21   21   11     Br   35  --   2.44995080E+02  3.41640104E+01 -2.77630547E+00  7.60332501E+00
  22   22   12     Br   35  --   2.43648853E+02  3.42507045E+01 -1.27990640E+00  7.61917144E+00
  23   23   12     Br   35  --   2.43648775E+02  3.42507061E+01 -1.27990017E+00  7.61917037E+00
  24   24   13     Br   35  --   2.23807340E+02  3.50134363E+01 -1.12468227E+00  7.57542872E+00
  25   25   13     Br   35  --   2.23807255E+02  3.50134378E+01 -1.12472050E+00  7.57542652E+00
  26   26   10     Br   35  --   2.39764740E+02  3.40196288E+01  7.25011295E+00  7.58595846E+00
  27   27   14     Br   35  --   2.42516870E+02  3.60197529E+01 -2.23748149E+00  7.60266458E+00
  28   28   14     Br   35  --   2.42516847E+02  3.60197552E+01 -2.23737569E+00  7.60266378E+00
  29   29   15     Br   35  --   2.24990005E+02  3.40291515E+01  6.85470514E-01  7.58022379E+00
  30   30   15     Br   35  --   2.24989859E+02  3.40291556E+01  6.85444188E-01  7.58022156E+00
  31   31   16     Br   35  --   2.44006892E+02  3.41845508E+01  4.89613654E-01  7.61939783E+00
  32   32   16     Br   35  --   2.44006959E+02  3.41845502E+01  4.89525214E-01  7.61939871E+00
  33   33   17     Br   35  --   2.37288412E+02  3.65438416E+01  4.83455009E+00  7.58682564E+00
  34   34   18     Br   35  --   2.42796226E+02  3.41117012E+01 -1.21858413E+00  7.60420653E+00
  35   35   18     Br   35  --   2.42796199E+02  3.41117018E+01 -1.21855280E+00  7.60420601E+00
  36   36   19     Br   35  --   2.42537406E+02  3.41260289E+01 -6.36397285E-01  7.61554180E+00
  37   37   19     Br   35  --   2.42537548E+02  3.41260286E+01 -6.36408635E-01  7.61554433E+00
  38   38   20     Br   35  --   2.24698744E+02  3.60656595E+01 -1.37527392E+00  7.57755953E+00
  39   39   20     Br   35  --   2.24698738E+02  3.60656576E+01 -1.37520405E+00  7.57756038E+00
  40   40   17     Br   35  --   2.37288396E+02  3.65438431E+01  4.83457148E+00  7.58682410E+00
  41   41   21     Sn   50  --   9.81153272E+01  4.73750149E+01  1.41614301E+00  1.22074215E+01
  42   42   21     Sn   50  --   9.81154063E+01  4.73750183E+01  1.41616511E+00  1.22074252E+01
------------------------------------------------------------------------------------------------
  Sum                            7.33643900E+03  1.20334876E+03 -9.81970061E-12  3.11999994E+02
```

The error bar is the root of the sum of the squares of the two changes in each element's mean. It covers the settings and the choice between these two functionals, and not the choice of how to divide space.

| Element | First run (e) | Lighter settings (e) | HSE06 (e) | ± |
| --- | --- | --- | --- | --- |
| Li | +0.906 | +0.905 | +0.898 | 0.007 |
| Fe | +1.492 | +1.499 | +1.494 | 0.009 |
| Sn | +1.782 | +1.778 | +1.793 | 0.015 |
| Br | -0.599 | -0.600 | -0.598 | 0.002 |

Hirshfeld's rule divides space otherwise. It shares the density at each point among the atoms in proportion to their free, neutral densities, and usually gives smaller charges. Here it was applied to the smooth valence density of the first run.

```
* Integrated atomic properties
# Integrable properties 1 to 4
# Id   cp   ncp   Name  Z   mult     Volume            Pop             Lap          electrons
  1    1    1      Li   3   --   1.02898111E+02  2.94976479E+00  1.82568798E+00  2.92060041E+00
  2    2    1      Li   3   --   1.02898111E+02  2.94976479E+00  1.82568798E+00  2.92060041E+00
  3    3    2      Li   3   --   1.04797034E+02  2.94781644E+00  1.83736632E+00  2.91981832E+00
  4    4    2      Li   3   --   1.04797034E+02  2.94781644E+00  1.83736632E+00  2.91981832E+00
  5    5    3      Li   3   --   1.02832373E+02  2.94930595E+00  1.82631835E+00  2.92004678E+00
  6    6    3      Li   3   --   1.02832373E+02  2.94930595E+00  1.82631835E+00  2.92004678E+00
  7    7    4      Li   3   --   1.04841682E+02  2.94755539E+00  1.83790906E+00  2.91963903E+00
  8    8    4      Li   3   --   1.04841682E+02  2.94755539E+00  1.83790906E+00  2.91963903E+00
  9    9    5      Fe   26  --   1.32674420E+02  2.66454267E+01  1.53775508E+00  1.56404394E+01
  10   10   5      Fe   26  --   1.32674420E+02  2.66454267E+01  1.53775508E+00  1.56404394E+01
  11   11   6      Fe   26  --   1.32828235E+02  2.51318001E+01  1.55015204E+00  1.56402999E+01
  12   12   6      Fe   26  --   1.32828235E+02  2.51318001E+01  1.55015204E+00  1.56402999E+01
  13   13   7      Br   35  --   2.03071843E+02  3.50521848E+01 -9.28992208E-01  7.10751257E+00
  14   14   7      Br   35  --   2.03071843E+02  3.50521848E+01 -9.28992208E-01  7.10751257E+00
  15   15   8      Br   35  --   1.95409422E+02  3.52447162E+01 -8.36611695E-01  7.09097617E+00
  16   16   8      Br   35  --   1.95409422E+02  3.52447162E+01 -8.36611695E-01  7.09097617E+00
  17   17   9      Br   35  --   2.05172687E+02  3.59298465E+01 -8.80844181E-01  7.12507725E+00
  18   18   9      Br   35  --   2.05172687E+02  3.59298465E+01 -8.80844180E-01  7.12507725E+00
  19   19   10     Br   35  --   2.02854951E+02  4.08491059E+01 -9.53428200E-01  7.10038815E+00
  20   20   11     Br   35  --   2.05187003E+02  3.41821931E+01 -9.40592350E-01  7.10324380E+00
  21   21   11     Br   35  --   2.05187003E+02  3.41821931E+01 -9.40592350E-01  7.10324380E+00
  22   22   12     Br   35  --   2.04488446E+02  3.38451570E+01 -8.71010355E-01  7.12600469E+00
  23   23   12     Br   35  --   2.04488446E+02  3.38451570E+01 -8.71010355E-01  7.12600469E+00
  24   24   13     Br   35  --   1.93272598E+02  3.40457877E+01 -8.16423236E-01  7.09127962E+00
  25   25   13     Br   35  --   1.93272598E+02  3.40457877E+01 -8.16423236E-01  7.09127962E+00
  26   26   10     Br   35  --   2.02854951E+02  4.08491059E+01 -9.53428200E-01  7.10038815E+00
  27   27   14     Br   35  --   2.03357687E+02  3.42725431E+01 -9.45087454E-01  7.10276753E+00
  28   28   14     Br   35  --   2.03357687E+02  3.42725431E+01 -9.45087454E-01  7.10276753E+00
  29   29   15     Br   35  --   1.93878185E+02  3.48725913E+01 -8.19779197E-01  7.09458114E+00
  30   30   15     Br   35  --   1.93878185E+02  3.48725913E+01 -8.19779197E-01  7.09458114E+00
  31   31   16     Br   35  --   2.04458085E+02  3.38748486E+01 -8.71661714E-01  7.12565710E+00
  32   32   16     Br   35  --   2.04458085E+02  3.38748486E+01 -8.71661714E-01  7.12565710E+00
  33   33   17     Br   35  --   2.00797563E+02  3.38574743E+01 -9.14403837E-01  7.09816654E+00
  34   34   18     Br   35  --   2.03267706E+02  3.40987887E+01 -9.41733898E-01  7.10249255E+00
  35   35   18     Br   35  --   2.03267706E+02  3.40987887E+01 -9.41733898E-01  7.10249255E+00
  36   36   19     Br   35  --   2.03708750E+02  3.72791479E+01 -8.90242768E-01  7.12402965E+00
  37   37   19     Br   35  --   2.03708750E+02  3.72791479E+01 -8.90242769E-01  7.12402965E+00
  38   38   20     Br   35  --   1.94024930E+02  3.37610714E+01 -8.13257166E-01  7.09503514E+00
  39   39   20     Br   35  --   1.94024930E+02  3.37610714E+01 -8.13257166E-01  7.09503514E+00
  40   40   17     Br   35  --   2.00797563E+02  3.38574743E+01 -9.14403837E-01  7.09816654E+00
  41   41   21     Sn   50  --   1.74397790E+02  5.36193912E+01  2.00887944E+00  1.35519445E+01
  42   42   21     Sn   50  --   1.74397790E+02  5.36193912E+01  2.00887944E+00  1.35519445E+01
------------------------------------------------------------------------------------------------
  Sum                            7.33643900E+03  1.21671303E+03  1.21891386E-10  3.12000000E+02
```

critic2 took 36.3 s, reading the grids included, with 16 threads (Intel(R) Xeon(R) Processor).

| Element | Valence | Mean N | Hirshfeld charge (e) | Bader charge (e) |
| --- | --- | --- | --- | --- |
| Li | 3 | 2.920 | +0.080 | +0.906 |
| Fe | 16 | 15.640 | +0.360 | +1.492 |
| Sn | 14 | 13.552 | +0.448 | +1.782 |
| Br | 7 | 7.106 | -0.106 | -0.599 |

The nominal charges are oxidation states that were assumed with the composition, and not calculated, so they need not be this structure's. Against them the mean Bader charges are Li +0.91 for +1 (91%), Fe +1.49 for +3 (50%), Sn +1.78 for +4 (45%) and Br -0.60 for -1 (60%).

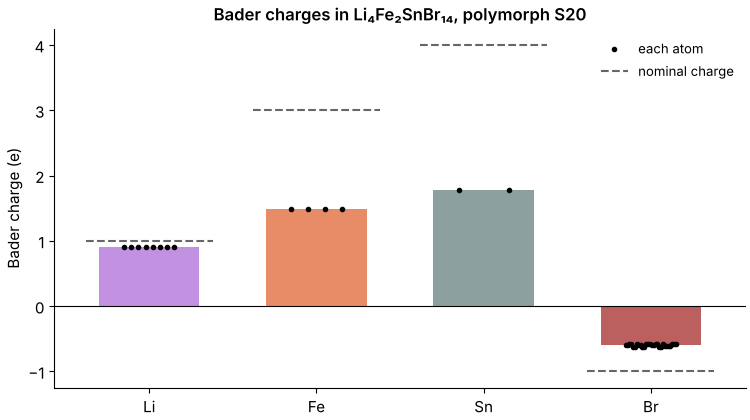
The Bader charge of each atom (dots) and each element's mean (bars), with the assumed nominal charges (dashed).

Neighbours are pairs with no third atom in the sphere that they span, and within 1.2 times either atom's nearest distance, with each distance scaled by the two covalent radii. A contact with under a fifth of the density of the densest one between the same elements is left out, as is one whose line dips twice. Along each pair's straight line the density of all electrons was interpolated, and its least value found. That lies close to the bond critical point of an unbent bond. It is low where closed shells touch, and higher where electrons are shared. Its place divides the distance into two radii.

| Pair | Distance (Å) | In the cell | Least density (e/Å³) | First radius (Å) | Second radius (Å) |
| --- | --- | --- | --- | --- | --- |
| Sn–Br11 | 2.607 | 2 | 0.436 | 1.20 | 1.41 |
| Sn–Br4 | 2.609 | 2 | 0.435 | 1.20 | 1.41 |
| Sn–Br1 | 2.629 | 2 | 0.418 | 1.21 | 1.42 |
| Sn–Br5 | 2.631 | 2 | 0.416 | 1.21 | 1.42 |
| Sn–Br12 | 2.632 | 2 | 0.415 | 1.21 | 1.42 |
| Sn–Br8 | 2.635 | 2 | 0.413 | 1.21 | 1.42 |
| Fe2–Br13 | 2.449 | 2 | 0.457 | 1.10 | 1.35 |
| Fe1–Br3 | 2.450 | 2 | 0.457 | 1.10 | 1.35 |
| Fe2–Br10 | 2.453 | 2 | 0.454 | 1.10 | 1.35 |
| Fe1–Br6 | 2.454 | 2 | 0.453 | 1.10 | 1.35 |
| Fe2–Br7 | 2.565 | 2 | 0.361 | 1.13 | 1.44 |
| Fe1–Br14 | 2.567 | 2 | 0.360 | 1.13 | 1.44 |
| Fe2–Br9 | 2.571 | 2 | 0.357 | 1.13 | 1.44 |
| Fe1–Br2 | 2.574 | 2 | 0.354 | 1.13 | 1.44 |
| Fe1–Br9 | 2.672 | 2 | 0.291 | 1.18 | 1.50 |
| Fe1–Br7 | 2.676 | 2 | 0.289 | 1.18 | 1.50 |
| Fe2–Br2 | 2.679 | 2 | 0.287 | 1.18 | 1.50 |
| Fe2–Br14 | 2.683 | 2 | 0.285 | 1.18 | 1.50 |
| Li1–Br6 | 2.677 | 2 | 0.077 | 0.86 | 1.82 |
| Li3–Br8 | 2.678 | 2 | 0.077 | 0.86 | 1.82 |
| Li3–Br13 | 2.679 | 2 | 0.077 | 0.86 | 1.82 |
| Li1–Br12 | 2.680 | 2 | 0.077 | 0.86 | 1.82 |
| Li1–Br1 | 2.680 | 2 | 0.077 | 0.86 | 1.82 |
| Li4–Br8 | 2.683 | 2 | 0.077 | 0.86 | 1.82 |
| Li1–Br3 | 2.685 | 2 | 0.076 | 0.86 | 1.83 |
| Li3–Br5 | 2.690 | 2 | 0.075 | 0.86 | 1.83 |
| Li2–Br1 | 2.692 | 2 | 0.075 | 0.86 | 1.83 |
| Li2–Br12 | 2.694 | 2 | 0.075 | 0.86 | 1.83 |
| Li3–Br10 | 2.695 | 2 | 0.074 | 0.86 | 1.83 |
| Li4–Br5 | 2.701 | 2 | 0.074 | 0.86 | 1.84 |
| Li4–Br7 | 2.703 | 2 | 0.072 | 0.86 | 1.84 |
| Li2–Br2 | 2.704 | 2 | 0.072 | 0.87 | 1.84 |
| Li2–Br14 | 2.705 | 2 | 0.072 | 0.87 | 1.84 |
| Li3–Br11 | 2.707 | 2 | 0.073 | 0.87 | 1.84 |
| Li4–Br9 | 2.712 | 2 | 0.071 | 0.87 | 1.84 |
| Li4–Br10 | 2.716 | 2 | 0.071 | 0.87 | 1.85 |
| Li1–Br11 | 2.717 | 2 | 0.071 | 0.87 | 1.85 |
| Li2–Br6 | 2.723 | 2 | 0.070 | 0.87 | 1.85 |
| Li3–Br4 | 2.727 | 2 | 0.069 | 0.87 | 1.85 |
| Li1–Br4 | 2.728 | 2 | 0.069 | 0.87 | 1.86 |
| Li2–Br3 | 2.734 | 2 | 0.068 | 0.87 | 1.86 |
| Li4–Br13 | 2.740 | 2 | 0.067 | 0.88 | 1.86 |

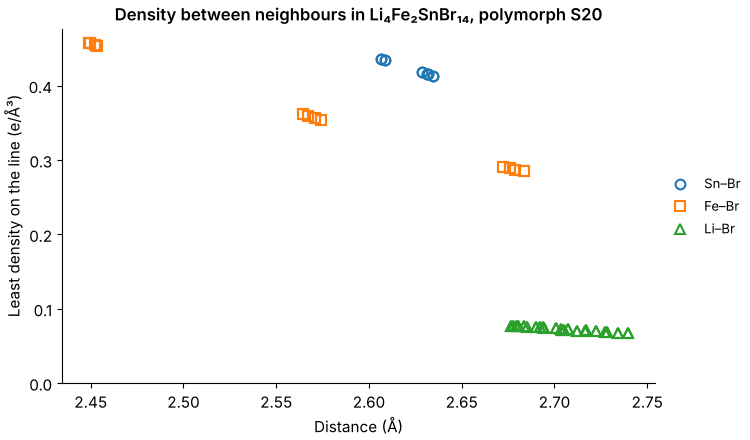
The least electron density on the straight line between each pair of neighbours, against their distance.

This is the density in e/Å³ along the densest contact of each pair of elements, against the share of the way from the first atom to the second.

| Share | Sn–Br, 2.61 Å | Fe–Br, 2.45 Å | Li–Br, 2.68 Å |
| --- | --- | --- | --- |
| 0.15 | 23.1 | 19.2 | 1.39 |
| 0.20 | 10.8 | 8.59 | 0.409 |
| 0.25 | 4.14 | 3.44 | 0.142 |
| 0.30 | 1.65 | 1.46 | 0.0811 |
| 0.35 | 0.796 | 0.743 | 0.0822 |
| 0.40 | 0.515 | 0.505 | 0.108 |
| 0.45 | 0.439 | 0.457 | 0.157 |
| 0.50 | 0.454 | 0.503 | 0.233 |
| 0.55 | 0.534 | 0.616 | 0.352 |
| 0.60 | 0.682 | 0.798 | 0.534 |
| 0.65 | 0.908 | 1.06 | 0.805 |
| 0.70 | 1.24 | 1.44 | 1.19 |
| 0.75 | 1.85 | 2.26 | 1.8 |
| 0.80 | 4.18 | 5.65 | 3.79 |
| 0.85 | 17.2 | 23 | 15.2 |

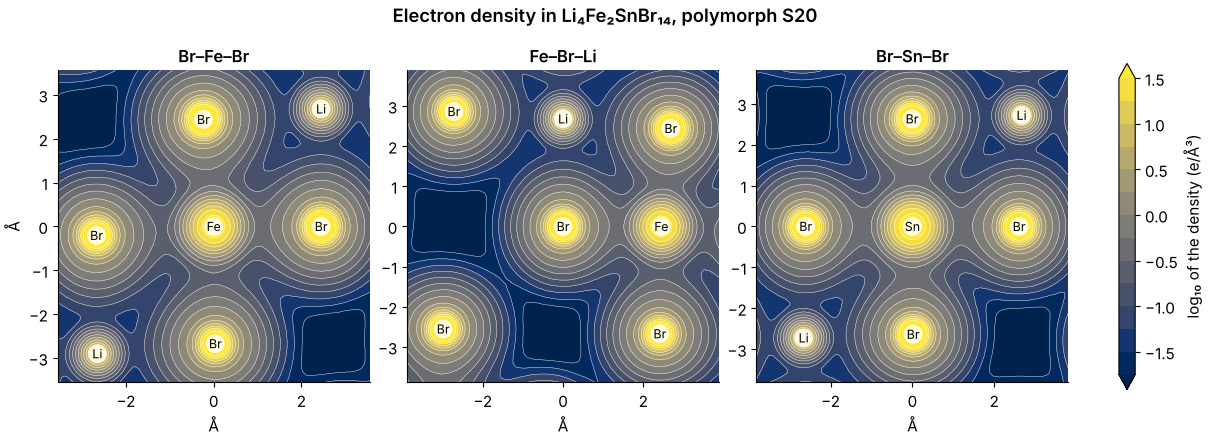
The density of all electrons in planes through Br–Fe–Br, Fe–Br–Li and Br–Sn–Br, with contours a quarter of a decade apart. Atoms within 0.35 Å of a plane are labelled.

VASP averages an electron's electrostatic energy in the smooth density over a small sphere round each nucleus. Between atoms of one element, a lower energy tends to bind the core electrons more tightly. It isn't a core level, which also feels exchange and correlation, and the true shape of the atom's own shells inside its sphere. So calculated core levels can split by more or less. These are VASP's values in eV, with the atoms in order of atomic number.

```
 average (electrostatic) potential at core
       1 -44.0838       2 -44.0838       3 -44.2368       4 -44.2368       5 -44.0886
       6 -44.0886       7 -44.2394       8 -44.2394       9 -97.6938      10 -97.6938
      11 -97.6903      12 -97.6903      13 -68.6743      14 -68.6743      15 -68.9029
      16 -68.9029      17 -68.5259      18 -68.5259      19 -68.6646      20 -68.6804
      21 -68.6804      22 -68.5289      23 -68.5289      24 -68.8949      25 -68.8949
      26 -68.6646      27 -68.6795      28 -68.6795      29 -68.9021      30 -68.9021
      31 -68.5267      32 -68.5267      33 -68.6517      34 -68.6764      35 -68.6764
      36 -68.5222      37 -68.5222      38 -68.9002      39 -68.9002      40 -68.6517
      41 -85.7527      42 -85.7527
```

| Site | Energy at the core (eV) | Below the element's mean (eV) | Madelung potential of the Bader charges (V) | Of the nominal charges (V) |
| --- | --- | --- | --- | --- |
| Li1 | -44.084 | -0.08 | -6.72 | -8.44 |
| Li2 | -44.237 | +0.07 | -6.60 | -8.00 |
| Li3 | -44.089 | -0.07 | -6.73 | -8.52 |
| Li4 | -44.239 | +0.08 | -6.60 | -8.04 |
| Fe1 | -97.694 | 0.00 | -10.71 | -20.63 |
| Fe2 | -97.690 | 0.00 | -10.70 | -20.65 |
| Sn | -85.753 | 0.00 | -12.11 | -26.32 |
| Br1 | -68.674 | -0.02 | +5.85 | +9.81 |
| Br2 | -68.903 | +0.21 | +6.00 | +11.03 |
| Br3 | -68.526 | -0.17 | +5.88 | +9.15 |
| Br4 | -68.665 | -0.03 | +5.73 | +9.85 |
| Br5 | -68.680 | -0.01 | +5.80 | +9.53 |
| Br6 | -68.529 | -0.17 | +5.90 | +9.17 |
| Br7 | -68.895 | +0.20 | +6.08 | +11.36 |
| Br8 | -68.680 | -0.02 | +5.79 | +9.45 |
| Br9 | -68.902 | +0.21 | +6.06 | +11.34 |
| Br10 | -68.527 | -0.17 | +5.89 | +9.13 |
| Br11 | -68.652 | -0.04 | +5.79 | +9.90 |
| Br12 | -68.676 | -0.02 | +5.79 | +9.47 |
| Br13 | -68.522 | -0.17 | +5.84 | +9.03 |
| Br14 | -68.900 | +0.21 | +6.05 | +11.34 |

The Madelung potentials are Ewald sums over point charges at the other nuclei. A higher one binds electrons more tightly, but it leaves out the atom's own charge and the shapes of its neighbours, so it need not follow small shifts. Their energy, E = ½ Σ qV, is -3.02 eV per atom with the Bader charges and -9.56 with the nominal ones.

## Thermal expansion and heat capacity of polymorph S20

The phonons here are calculated in the learned interatomic potential that was used for the structure search.

A harmonic crystal doesn't expand. A real one does because its frequencies change with strain, so that straining it can lower the phonons' free energy at the cost of some elastic energy. Two routes are taken. The first expands to first order about the static structure, which gives every direction. The second finds the least of the free energy over several volumes, which also gives the bulk modulus against temperature, but it keeps the static shape of the cell at each volume. Neither includes the change of frequency that the phonons' own amplitudes bring.

### Polymorph S20

The structure (P-1, 42 atoms) was taken from DFT and relaxed again in the learned potential, since phonons need a structure at rest in the forces that are used. Its volume went from 25.884 to 25.319 Å³ per atom, a change of −2.2%, and the furthest that an atom moved within the cell was 0.029 Å. The conventional cell is then a = 6.481, b = 13.658 and c = 13.644 Å, with α = 112.7°, β = 94.4° and γ = 103.7°.

The force constants come from moving each of the 42 atoms of the primitive cell by ±0.02 Å along three axes, in a supercell of 252 atoms whose shortest repeat is 18.1 Å. On a mesh of 12×6×6 wave vectors, which avoids Γ, the frequencies reach 9.61 THz and average 4.29 THz. As interpolated, the lowest is imaginary, at 0.19i THz, and the 0.01% of the modes that are imaginary or under 0.1 THz are left out of every sum.



The mesh's modes are spread as follows, per atom of the crystal. Each mode is divided among the elements by their shares of its kinetic energy.

| Frequency (THz) | All | Li | Fe | Br | Sn |
| --- | --- | --- | --- | --- | --- |
| 0.00 to 0.32 | 0.0032 | 0.0001 | 0.0003 | 0.0026 | 0.0003 |
| 0.32 to 0.64 | 0.0164 | 0.0003 | 0.0014 | 0.0133 | 0.0014 |
| 0.64 to 0.96 | 0.0456 | 0.0009 | 0.0038 | 0.0370 | 0.0040 |
| 0.96 to 1.28 | 0.0912 | 0.0017 | 0.0071 | 0.0742 | 0.0081 |
| 1.28 to 1.60 | 0.1276 | 0.0021 | 0.0106 | 0.1029 | 0.0120 |
| 1.60 to 1.92 | 0.1675 | 0.0031 | 0.0108 | 0.1441 | 0.0095 |
| 1.92 to 2.24 | 0.1445 | 0.0025 | 0.0074 | 0.1307 | 0.0039 |
| 2.24 to 2.56 | 0.2359 | 0.0040 | 0.0173 | 0.2119 | 0.0027 |
| 2.56 to 2.88 | 0.1963 | 0.0027 | 0.0086 | 0.1831 | 0.0020 |
| 2.88 to 3.20 | 0.1522 | 0.0024 | 0.0116 | 0.1344 | 0.0039 |
| 3.20 to 3.52 | 0.2147 | 0.0035 | 0.0090 | 0.1852 | 0.0170 |
| 3.52 to 3.84 | 0.2693 | 0.0030 | 0.0123 | 0.2459 | 0.0081 |
| 3.84 to 4.16 | 0.0971 | 0.0012 | 0.0069 | 0.0888 | 0.0002 |
| 4.16 to 4.48 | 0.0358 | 0.0020 | 0.0003 | 0.0336 | 0.0000 |
| 4.48 to 4.80 | 0.0865 | 0.0063 | 0.0064 | 0.0737 | 0.0001 |
| 4.80 to 5.12 | 0.0668 | 0.0040 | 0.0091 | 0.0536 | 0.0001 |
| 5.12 to 5.45 | 0.0637 | 0.0146 | 0.0151 | 0.0338 | 0.0003 |
| 5.45 to 5.77 | 0.1388 | 0.0257 | 0.0224 | 0.0895 | 0.0012 |
| 5.77 to 6.09 | 0.1168 | 0.0449 | 0.0170 | 0.0410 | 0.0139 |
| 6.09 to 6.41 | 0.1112 | 0.0455 | 0.0138 | 0.0344 | 0.0174 |
| 6.41 to 6.73 | 0.0830 | 0.0320 | 0.0178 | 0.0234 | 0.0098 |
| 6.73 to 7.05 | 0.0506 | 0.0250 | 0.0094 | 0.0117 | 0.0045 |
| 7.05 to 7.37 | 0.0816 | 0.0576 | 0.0101 | 0.0108 | 0.0032 |
| 7.37 to 7.69 | 0.0494 | 0.0323 | 0.0079 | 0.0068 | 0.0024 |
| 7.69 to 8.01 | 0.0482 | 0.0320 | 0.0087 | 0.0057 | 0.0018 |
| 8.01 to 8.33 | 0.0851 | 0.0556 | 0.0172 | 0.0095 | 0.0028 |
| 8.33 to 8.65 | 0.0866 | 0.0604 | 0.0135 | 0.0086 | 0.0040 |
| 8.65 to 8.97 | 0.0726 | 0.0541 | 0.0072 | 0.0060 | 0.0053 |
| 8.97 to 9.29 | 0.0390 | 0.0321 | 0.0020 | 0.0025 | 0.0025 |
| 9.29 to 9.61 | 0.0223 | 0.0197 | 0.0008 | 0.0012 | 0.0006 |

#### Heat capacity and entropy

With x = hν/kT, a mode adds k·x²eˣ/(eˣ − 1)² to the heat capacity, k[x/(eˣ − 1) − ln(1 − e⁻ˣ)] to the entropy, and hν/2 + kT ln(1 − e⁻ˣ) to the free energy. These are averaged over the mesh, and given per atom. The mean square frequency is 23.68 THz², which corresponds to a Debye temperature of (h/k)·√(5⟨ν²⟩/3) = 302 K.

| T (K) | Free energy (meV) | Energy (meV) | Entropy (k) | Cv (k) | Cv (J/(g K)) |
| --- | --- | --- | --- | --- | --- |
| 0 | 26.60 | 26.60 | 0.0000 | 0.0000 | 0.0000 |
| 30 | 26.38 | 27.11 | 0.2817 | 0.5899 | 0.0748 |
| 40 | 26.05 | 27.75 | 0.4951 | 0.9047 | 0.1147 |
| 50 | 25.52 | 28.66 | 0.7281 | 1.1873 | 0.1506 |
| 75 | 23.31 | 31.85 | 1.3206 | 1.7376 | 0.2204 |
| 100 | 19.86 | 36.01 | 1.8745 | 2.1051 | 0.2670 |
| 125 | 15.28 | 40.83 | 2.3721 | 2.3471 | 0.2977 |
| 150 | 9.68 | 46.07 | 2.8153 | 2.5090 | 0.3182 |
| 200 | −4.13 | 57.34 | 3.5662 | 2.6987 | 0.3422 |
| 250 | −20.86 | 69.20 | 4.1802 | 2.7986 | 0.3549 |
| 300 | −40.01 | 81.39 | 4.6961 | 2.8567 | 0.3623 |
| 350 | −61.22 | 93.79 | 5.1393 | 2.8931 | 0.3669 |
| 400 | −84.22 | 106.31 | 5.5273 | 2.9173 | 0.3700 |
| 450 | −108.79 | 118.91 | 5.8720 | 2.9342 | 0.3721 |
| 500 | −134.77 | 131.58 | 6.1818 | 2.9464 | 0.3736 |
| 600 | −190.43 | 157.05 | 6.7205 | 2.9624 | 0.3757 |
| 700 | −250.36 | 182.62 | 7.1780 | 2.9722 | 0.3769 |
| 800 | −313.97 | 208.27 | 7.5753 | 2.9786 | 0.3777 |
| 900 | −380.79 | 233.95 | 7.9264 | 2.9831 | 0.3783 |
| 1000 | −450.47 | 259.67 | 8.2409 | 2.9862 | 0.3787 |

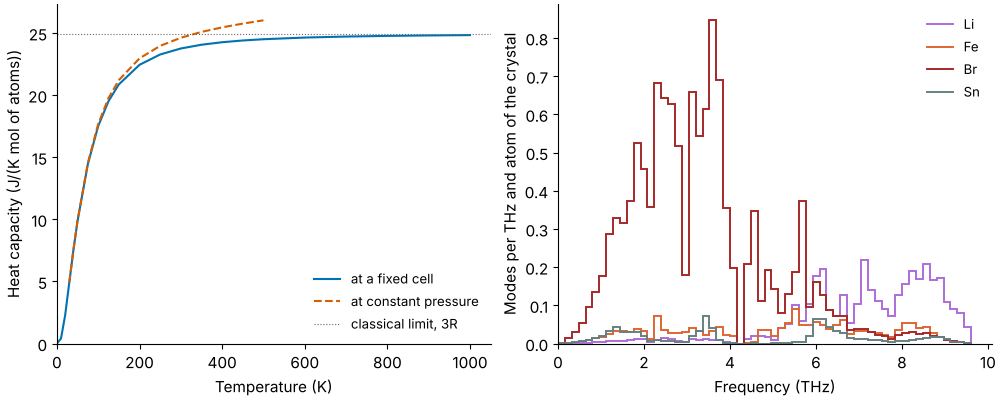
The lattice's heat capacity in S20 (left), and the density of the phonons from which it comes, divided among the elements by their shares of each mode's kinetic energy (right). The curve at constant pressure ends before the strain from warming passes 1.7% in the mean or 3% in one direction.

#### Stiffness

The cell was strained by ±0.6% in each of the six Voigt directions, with shears as engineering strains, and its atoms were relaxed each time. x, y and z are the Cartesian axes in which the conventional cell's unit vectors are a = (−1.000, 0.000, 0.000), b = (0.237, 0.405, −0.883), c = (0.077, −0.997, 0.000). Stresses are in GPa, and positive in tension.

| Strain | xx | yy | zz | yz | xz | xy | Energy (meV/atom) | Largest shift (Å) |
| --- | --- | --- | --- | --- | --- | --- | --- | --- |
| +xx | 0.316 | 0.043 | 0.075 | −0.019 | 0.003 | 0.007 | 0.153 | 0.008 |
| −xx | −0.331 | −0.046 | −0.079 | 0.020 | −0.003 | −0.007 | 0.158 | 0.008 |
| +yy | 0.042 | 0.131 | 0.068 | 0.004 | 0.004 | −0.004 | 0.066 | 0.011 |
| −yy | −0.046 | −0.148 | −0.071 | −0.004 | −0.004 | 0.006 | 0.071 | 0.011 |
| +zz | 0.076 | 0.067 | 0.218 | −0.054 | −0.008 | −0.002 | 0.107 | 0.013 |
| −zz | −0.079 | −0.072 | −0.231 | 0.055 | 0.009 | 0.004 | 0.111 | 0.013 |
| +yz | −0.020 | 0.003 | −0.057 | 0.064 | −0.003 | 0.005 | 0.033 | 0.008 |
| −yz | 0.019 | −0.005 | 0.053 | −0.066 | 0.003 | −0.005 | 0.034 | 0.008 |
| +xz | 0.001 | 0.004 | −0.009 | −0.003 | 0.098 | −0.031 | 0.049 | 0.006 |
| −xz | −0.005 | −0.005 | 0.007 | 0.003 | −0.098 | 0.031 | 0.049 | 0.007 |
| +xy | 0.007 | −0.006 | −0.004 | 0.005 | −0.031 | 0.044 | 0.024 | 0.009 |
| −xy | −0.008 | 0.004 | 0.002 | −0.006 | 0.031 | −0.045 | 0.024 | 0.009 |

Each column of the stiffness is the difference between two such stresses over 0.012. So C₁₁ = (0.316 − (−0.331))/0.012 = 53.9 GPa. Making the matrix symmetric and giving it the relaxed structure's symmetry changes no entry by more than 0.1 GPa.

| C (GPa) | xx | yy | zz | yz | xz | xy |
| --- | --- | --- | --- | --- | --- | --- |
| xx | 53.9 | 7.4 | 12.9 | −3.2 | 0.5 | 1.2 |
| yy | 7.4 | 23.3 | 11.5 | 0.7 | 0.7 | −0.8 |
| zz | 12.9 | 11.5 | 37.4 | −9.1 | −1.3 | −0.5 |
| yz | −3.2 | 0.7 | −9.1 | 10.8 | −0.5 | 0.9 |
| xz | 0.5 | 0.7 | −1.3 | −0.5 | 16.3 | −5.2 |
| xy | 1.2 | −0.8 | −0.5 | 0.9 | −5.2 | 7.5 |

Its least eigenvalue is 4.9 GPa, so it resists every strain. Its inverse is the compliance S, and one over the sum of S's upper left nine entries is the static bulk modulus under even pressure, 17.0 GPa.

#### Grüneisen parameters

The force constants were calculated again in each of the twelve strained cells. A mode with eigenvector e and angular frequency ω then has γᵢ = −⟨e|∂D/∂εᵢ|e⟩/(2ω²) = −∂ln ω/∂εᵢ, where D is the dynamical matrix, and its volume parameter is the mean of γ along x, y and z. The optical modes at Γ are these. Modes within 0.005 THz share their mean. No separate long-range electric term is added to the phonons, so the splitting of longitudinal from transverse optical modes is missing at Γ and rough near it.

| Mode | THz | Mostly | γ xx | γ yy | γ zz | γ volume |
| --- | --- | --- | --- | --- | --- | --- |
| 4 | 0.56 | Br 81% | 2.18 | 4.81 | 7.65 | 4.88 |
| 5 | 0.58 | Br 81% | 1.79 | 12.59 | 0.11 | 4.83 |
| 6 | 1.12 | Br 88% | 0.87 | 2.65 | 3.92 | 2.48 |
| 7 | 1.13 | Br 90% | 1.13 | 3.17 | 4.19 | 2.83 |
| 8 | 1.20 | Br 78% | 1.56 | 5.17 | 2.27 | 3.00 |
| 9 | 1.24 | Br 78% | 1.21 | 4.71 | 1.77 | 2.57 |
| 10 | 1.32 | Br 76% | 2.22 | 7.45 | 3.55 | 4.41 |
| 11 | 1.34 | Br 76% | 2.69 | 1.10 | 1.74 | 1.84 |
| 12 | 1.35 | Br 76% | 2.61 | 1.25 | 1.81 | 1.89 |
| 13 | 1.69 | Br 91% | 3.12 | 0.73 | 2.08 | 1.98 |
| 14 | 1.70 | Br 91% | 3.04 | 0.78 | 2.14 | 1.99 |
| 15 | 1.79 | Br 78% | 0.89 | 1.55 | 4.23 | 2.22 |
| 16 | 1.80 | Br 79% | 1.06 | 1.70 | 3.94 | 2.23 |
| 17 | 1.94 | Br 83% | 2.68 | 0.52 | 1.67 | 1.62 |
| 18 | 1.97 | Br 90% | 2.79 | 0.35 | 1.69 | 1.61 |
| 19 | 2.00 | Br 95% | 1.73 | 0.65 | 1.99 | 1.46 |
| 20 | 2.03 | Br 87% | 2.21 | 1.48 | 1.91 | 1.87 |
| 21 | 2.05 | Br 92% | 2.88 | 1.11 | 1.73 | 1.91 |
| 22 | 2.08 | Br 96% | 1.19 | 1.71 | 2.24 | 1.71 |
| 23 | 2.19 | Br 99% | 2.41 | 1.09 | 0.65 | 1.38 |
| 24 | 2.22 | Br 100% | 2.79 | 1.43 | 1.08 | 1.77 |
| 25 | 2.24 | Br 98% | 2.75 | 1.16 | 1.69 | 1.87 |
| 26 | 2.26 | Br 98% | 2.39 | 1.10 | 1.22 | 1.57 |
| 27 | 2.30 | Br 74% | 0.45 | 0.56 | 0.98 | 0.66 |
| 28 | 2.33 | Br 74% | 0.41 | 0.61 | 1.08 | 0.70 |
| 29 | 2.35 | Br 98% | 2.71 | 0.71 | 1.00 | 1.47 |
| 30 | 2.36 | Br 98% | 1.71 | 0.82 | 1.15 | 1.22 |
| 31 | 2.36 | Br 83% | 1.71 | 0.82 | 1.15 | 1.22 |
| 32 | 2.42 | Br 94% | 1.08 | 1.42 | 1.94 | 1.48 |
| 33 | 2.50 | Br 84% | 1.06 | 0.58 | 1.06 | 0.90 |
| 34 | 2.51 | Br 83% | 1.06 | 0.58 | 1.06 | 0.90 |
| 35 | 2.51 | Br 80% | 1.06 | 0.58 | 1.06 | 0.90 |
| 36 | 2.56 | Br 94% | 1.59 | 1.01 | 1.46 | 1.35 |
| 37 | 2.63 | Br 98% | 1.77 | 0.88 | 1.43 | 1.36 |
| 38 | 2.66 | Br 98% | 1.69 | 0.92 | 1.42 | 1.34 |
| 39 | 2.70 | Br 97% | 1.41 | 0.54 | 1.00 | 0.98 |
| 40 | 2.75 | Br 97% | 1.14 | 0.68 | 1.04 | 0.95 |
| 41 | 2.80 | Br 98% | 1.89 | 0.61 | 0.38 | 0.96 |
| 42 | 2.80 | Br 98% | 1.89 | 0.61 | 0.38 | 0.96 |
| 43 | 2.88 | Br 68% | 1.37 | 0.54 | 1.00 | 0.97 |
| 44 | 2.93 | Br 67% | 1.46 | 0.81 | 1.05 | 1.11 |
| 45 | 3.05 | Br 92% | 1.06 | 0.55 | 0.48 | 0.70 |
| 46 | 3.07 | Br 96% | 0.94 | 0.51 | 0.49 | 0.64 |
| 47 | 3.09 | Br 92% | 0.77 | 0.54 | 0.99 | 0.77 |
| 48 | 3.13 | Br 90% | 1.01 | 0.74 | 1.07 | 0.94 |
| 49 | 3.22 | Br 80% | 0.65 | 0.29 | 0.95 | 0.63 |
| 50 | 3.23 | Br 81% | 0.66 | 0.37 | 0.78 | 0.60 |
| 51 | 3.25 | Br 88% | 0.77 | 0.30 | 0.63 | 0.57 |
| 52 | 3.28 | Br 95% | 0.62 | 0.37 | 0.69 | 0.56 |
| 53 | 3.31 | Br 92% | 0.75 | 0.59 | 0.64 | 0.66 |
| 54 | 3.32 | Br 92% | 0.72 | 0.61 | 0.70 | 0.68 |
| 55 | 3.44 | Br 73% | 0.47 | 0.41 | 0.64 | 0.51 |
| 56 | 3.45 | Br 73% | 0.46 | 0.47 | 0.75 | 0.56 |
| 57 | 3.50 | Br 96% | 1.18 | 0.40 | 0.90 | 0.83 |
| 58 | 3.53 | Br 95% | 1.20 | 0.58 | 1.02 | 0.93 |
| 59 | 3.59 | Br 96% | 0.87 | 0.46 | 0.80 | 0.71 |
| 60 | 3.59 | Br 98% | 0.87 | 0.46 | 0.80 | 0.71 |
| 61 | 3.59 | Br 95% | 0.87 | 0.46 | 0.80 | 0.71 |
| 62 | 3.63 | Br 95% | 0.81 | 0.41 | 0.94 | 0.72 |
| 63 | 3.64 | Br 94% | 0.76 | 0.43 | 0.61 | 0.60 |
| 64 | 3.65 | Br 91% | 0.39 | 0.50 | 0.90 | 0.60 |
| 65 | 3.67 | Br 91% | 0.75 | 0.66 | 0.65 | 0.68 |
| 66 | 3.68 | Br 92% | 0.62 | 0.53 | 0.91 | 0.69 |
| 67 | 3.71 | Br 90% | 0.85 | 0.64 | 0.87 | 0.78 |
| 68 | 3.73 | Br 96% | 1.11 | 0.71 | 0.47 | 0.76 |
| 69 | 3.78 | Br 69% | −0.07 | 0.30 | 0.34 | 0.19 |
| 70 | 3.79 | Br 71% | −0.07 | 0.30 | 0.34 | 0.19 |
| 71 | 3.83 | Br 94% | 0.71 | 0.35 | 0.68 | 0.58 |
| 72 | 3.88 | Br 97% | 0.88 | 0.65 | 0.82 | 0.79 |
| 73 | 3.93 | Br 94% | 1.61 | 0.38 | 0.62 | 0.87 |
| 74 | 3.94 | Br 94% | 1.55 | 0.38 | 0.62 | 0.85 |
| 75 | 4.35 | Br 93% | 0.83 | 0.73 | 1.37 | 0.98 |
| 76 | 4.38 | Br 93% | 0.90 | 0.73 | 1.33 | 0.98 |
| 77 | 4.58 | Br 96% | 1.01 | 0.55 | 0.71 | 0.76 |
| 78 | 4.60 | Br 96% | 1.03 | 0.66 | 0.71 | 0.80 |
| 79 | 4.98 | Br 95% | 0.60 | 0.40 | 0.39 | 0.46 |
| 80 | 5.02 | Br 95% | 0.67 | 0.56 | 0.42 | 0.55 |
| 81 | 5.06 | Br 80% | 1.27 | 0.37 | 0.78 | 0.81 |
| 82 | 5.07 | Br 79% | 1.32 | 0.38 | 0.79 | 0.83 |
| 83 | 5.14 | Br 45% | 3.27 | 0.60 | 0.43 | 1.44 |
| 84 | 5.16 | Br 44% | 3.49 | 0.61 | 0.49 | 1.53 |
| 85 | 5.18 | Br 47% | 3.99 | 0.59 | 0.80 | 1.79 |
| 86 | 5.19 | Br 48% | 3.97 | 0.66 | 0.85 | 1.83 |
| 87 | 5.49 | Li 39% | 2.86 | 0.82 | 1.77 | 1.82 |
| 88 | 5.50 | Li 41% | 2.82 | 0.87 | 1.81 | 1.83 |
| 89 | 5.72 | Br 100% | 0.49 | 0.30 | 0.32 | 0.37 |
| 90 | 5.74 | Br 100% | 0.51 | 0.36 | 0.35 | 0.41 |
| 91 | 5.92 | Li 67% | 1.65 | 1.26 | 3.27 | 2.06 |
| 92 | 5.93 | Li 67% | 1.65 | 1.26 | 3.27 | 2.06 |
| 93 | 5.99 | Br 44% | 0.87 | 0.63 | 1.54 | 1.01 |
| 94 | 6.00 | Br 46% | 0.87 | 0.63 | 1.54 | 1.01 |
| 95 | 6.04 | Br 40% | 2.09 | 0.68 | 1.18 | 1.31 |
| 96 | 6.05 | Li 43% | 2.58 | 0.78 | 1.39 | 1.58 |
| 97 | 6.09 | Li 53% | 3.90 | 0.63 | 0.53 | 1.69 |
| 98 | 6.09 | Li 54% | 3.90 | 0.63 | 0.53 | 1.69 |
| 99 | 6.13 | Br 40% | 1.45 | 0.68 | 1.00 | 1.04 |
| 100 | 6.14 | Br 42% | 1.21 | 0.55 | 0.78 | 0.85 |
| 101 | 6.45 | Fe 42% | 0.40 | 0.56 | 1.30 | 0.75 |
| 102 | 6.49 | Br 37% | 0.43 | 0.60 | 1.54 | 0.85 |
| 103 | 6.50 | Br 35% | 0.51 | 0.68 | 1.67 | 0.96 |
| 104 | 6.50 | Br 36% | 0.51 | 0.68 | 1.67 | 0.96 |
| 105 | 7.09 | Li 78% | 1.54 | 0.86 | 2.51 | 1.64 |
| 106 | 7.10 | Li 78% | 1.63 | 0.86 | 2.51 | 1.67 |
| 107 | 7.18 | Li 80% | 2.93 | 0.67 | 1.26 | 1.62 |
| 108 | 7.19 | Li 79% | 3.02 | 0.61 | 1.16 | 1.60 |
| 109 | 7.32 | Li 33% | 1.49 | 0.37 | 0.66 | 0.84 |
| 110 | 7.34 | Li 34% | 1.45 | 0.33 | 0.75 | 0.85 |
| 111 | 7.75 | Li 68% | 2.36 | 0.43 | 0.68 | 1.16 |
| 112 | 7.78 | Li 70% | 2.44 | 0.41 | 0.84 | 1.23 |
| 113 | 7.98 | Li 65% | 1.10 | 0.61 | 1.64 | 1.12 |
| 114 | 7.98 | Li 72% | 1.02 | 0.77 | 1.98 | 1.26 |
| 115 | 8.10 | Li 74% | 0.79 | 0.76 | 2.29 | 1.28 |
| 116 | 8.10 | Li 77% | 0.69 | 0.81 | 2.42 | 1.31 |
| 117 | 8.13 | Li 76% | 0.58 | 0.83 | 2.45 | 1.29 |
| 118 | 8.15 | Li 77% | 0.72 | 0.83 | 2.35 | 1.30 |
| 119 | 8.50 | Li 75% | 2.03 | 0.50 | 0.84 | 1.12 |
| 120 | 8.54 | Li 72% | 1.93 | 0.45 | 0.92 | 1.10 |
| 121 | 8.64 | Li 58% | 1.07 | 0.46 | 1.38 | 0.97 |
| 122 | 8.71 | Li 77% | 2.01 | 0.51 | 0.82 | 1.11 |
| 123 | 8.82 | Li 84% | 1.05 | 0.57 | 1.74 | 1.12 |
| 124 | 8.90 | Li 85% | 1.69 | 0.47 | 1.20 | 1.12 |
| 125 | 8.95 | Li 89% | 0.40 | 0.74 | 2.11 | 1.09 |
| 126 | 9.43 | Li 56% | 1.21 | 0.33 | 0.95 | 0.83 |

Over the whole mesh, with the branches numbered by frequency at each wave vector:

| Branch | Range (THz) | Mean γ | Its standard deviation | Heat capacity at 300 K (k) | Mostly |
| --- | --- | --- | --- | --- | --- |
| 1 | 0.19i to 1.18 | 3.58 | 5.07 | 0.990 | Br 81% |
| 2 | 0.19 to 1.31 | 2.54 | 1.03 | 0.998 | Br 80% |
| 3 | 0.28 to 1.33 | 2.68 | 0.67 | 0.998 | Br 81% |
| 4 | 0.52 to 1.36 | 2.71 | 0.69 | 0.998 | Br 81% |
| 5 | 0.59 to 1.38 | 2.65 | 0.64 | 0.997 | Br 80% |
| 6 | 0.79 to 1.43 | 2.51 | 0.58 | 0.997 | Br 81% |
| 7 | 0.90 to 1.46 | 2.58 | 0.73 | 0.997 | Br 82% |
| 8 | 1.01 to 1.47 | 2.57 | 0.61 | 0.996 | Br 82% |
| 9 | 1.08 to 1.59 | 2.25 | 0.53 | 0.996 | Br 81% |
| 10 | 1.17 to 1.63 | 2.31 | 0.70 | 0.996 | Br 80% |
| 11 | 1.28 to 1.68 | 1.98 | 0.23 | 0.995 | Br 82% |
| 12 | 1.34 to 1.72 | 2.00 | 0.21 | 0.995 | Br 82% |
| 13 | 1.52 to 1.75 | 1.91 | 0.18 | 0.994 | Br 83% |
| 14 | 1.55 to 1.79 | 1.93 | 0.17 | 0.994 | Br 84% |
| 15 | 1.68 to 1.82 | 1.82 | 0.17 | 0.993 | Br 86% |
| 16 | 1.71 to 1.85 | 1.95 | 0.14 | 0.993 | Br 88% |
| 17 | 1.73 to 1.93 | 1.91 | 0.17 | 0.993 | Br 87% |
| 18 | 1.76 to 1.99 | 1.93 | 0.20 | 0.993 | Br 89% |
| 19 | 1.78 to 2.02 | 1.85 | 0.17 | 0.992 | Br 88% |
| 20 | 1.80 to 2.04 | 1.84 | 0.18 | 0.992 | Br 86% |
| 21 | 1.91 to 2.07 | 1.67 | 0.15 | 0.992 | Br 87% |
| 22 | 1.94 to 2.12 | 1.71 | 0.11 | 0.991 | Br 87% |
| 23 | 1.98 to 2.19 | 1.60 | 0.11 | 0.991 | Br 93% |
| 24 | 1.99 to 2.21 | 1.68 | 0.08 | 0.990 | Br 93% |
| 25 | 2.18 to 2.33 | 1.37 | 0.16 | 0.989 | Br 91% |
| 26 | 2.22 to 2.35 | 1.42 | 0.15 | 0.989 | Br 91% |
| 27 | 2.24 to 2.36 | 1.25 | 0.24 | 0.989 | Br 86% |
| 28 | 2.25 to 2.37 | 1.32 | 0.27 | 0.989 | Br 88% |
| 29 | 2.31 to 2.39 | 1.16 | 0.21 | 0.988 | Br 89% |
| 30 | 2.34 to 2.42 | 1.19 | 0.22 | 0.988 | Br 88% |
| 31 | 2.35 to 2.46 | 1.04 | 0.15 | 0.988 | Br 92% |
| 32 | 2.39 to 2.49 | 1.03 | 0.16 | 0.987 | Br 91% |
| 33 | 2.43 to 2.51 | 0.98 | 0.15 | 0.987 | Br 91% |
| 34 | 2.45 to 2.55 | 1.04 | 0.16 | 0.987 | Br 92% |
| 35 | 2.51 to 2.61 | 0.97 | 0.12 | 0.986 | Br 92% |
| 36 | 2.54 to 2.64 | 1.03 | 0.16 | 0.986 | Br 93% |
| 37 | 2.57 to 2.70 | 1.06 | 0.20 | 0.985 | Br 94% |
| 38 | 2.59 to 2.71 | 1.06 | 0.18 | 0.985 | Br 94% |
| 39 | 2.61 to 2.73 | 1.04 | 0.12 | 0.985 | Br 93% |
| 40 | 2.62 to 2.78 | 1.08 | 0.14 | 0.984 | Br 93% |
| 41 | 2.72 to 2.87 | 1.02 | 0.12 | 0.984 | Br 95% |
| 42 | 2.73 to 2.88 | 1.07 | 0.15 | 0.983 | Br 95% |
| 43 | 2.77 to 3.02 | 0.84 | 0.14 | 0.982 | Br 85% |
| 44 | 2.79 to 3.05 | 0.88 | 0.15 | 0.982 | Br 86% |
| 45 | 2.81 to 3.09 | 0.81 | 0.15 | 0.981 | Br 87% |
| 46 | 2.82 to 3.12 | 0.81 | 0.16 | 0.980 | Br 87% |
| 47 | 3.06 to 3.16 | 0.66 | 0.13 | 0.980 | Br 92% |
| 48 | 3.11 to 3.19 | 0.70 | 0.11 | 0.979 | Br 91% |
| 49 | 3.13 to 3.22 | 0.70 | 0.12 | 0.979 | Br 90% |
| 50 | 3.16 to 3.25 | 0.73 | 0.11 | 0.978 | Br 90% |
| 51 | 3.19 to 3.30 | 0.70 | 0.09 | 0.978 | Br 88% |
| 52 | 3.19 to 3.33 | 0.71 | 0.09 | 0.978 | Br 88% |
| 53 | 3.25 to 3.38 | 0.57 | 0.08 | 0.977 | Br 86% |
| 54 | 3.29 to 3.40 | 0.63 | 0.06 | 0.976 | Br 88% |
| 55 | 3.35 to 3.44 | 0.59 | 0.07 | 0.976 | Br 83% |
| 56 | 3.36 to 3.47 | 0.62 | 0.07 | 0.976 | Br 84% |
| 57 | 3.41 to 3.50 | 0.63 | 0.10 | 0.975 | Br 86% |
| 58 | 3.42 to 3.52 | 0.67 | 0.09 | 0.975 | Br 86% |
| 59 | 3.47 to 3.59 | 0.67 | 0.08 | 0.974 | Br 89% |
| 60 | 3.50 to 3.61 | 0.69 | 0.08 | 0.974 | Br 88% |
| 61 | 3.54 to 3.64 | 0.72 | 0.06 | 0.973 | Br 90% |
| 62 | 3.57 to 3.65 | 0.76 | 0.05 | 0.973 | Br 91% |
| 63 | 3.61 to 3.67 | 0.71 | 0.09 | 0.972 | Br 92% |
| 64 | 3.62 to 3.69 | 0.73 | 0.10 | 0.972 | Br 92% |
| 65 | 3.64 to 3.72 | 0.76 | 0.07 | 0.972 | Br 93% |
| 66 | 3.66 to 3.74 | 0.82 | 0.07 | 0.971 | Br 94% |
| 67 | 3.70 to 3.83 | 0.71 | 0.10 | 0.970 | Br 92% |
| 68 | 3.73 to 3.85 | 0.69 | 0.11 | 0.970 | Br 92% |
| 69 | 3.74 to 3.87 | 0.61 | 0.14 | 0.970 | Br 89% |
| 70 | 3.76 to 3.88 | 0.59 | 0.12 | 0.969 | Br 89% |
| 71 | 3.81 to 3.95 | 0.66 | 0.09 | 0.969 | Br 93% |
| 72 | 3.81 to 3.98 | 0.72 | 0.08 | 0.968 | Br 94% |
| 73 | 3.94 to 4.09 | 0.60 | 0.10 | 0.966 | Br 90% |
| 74 | 3.96 to 4.12 | 0.66 | 0.08 | 0.966 | Br 91% |
| 75 | 4.33 to 4.50 | 0.88 | 0.05 | 0.959 | Br 94% |
| 76 | 4.38 to 4.55 | 0.97 | 0.05 | 0.958 | Br 93% |
| 77 | 4.54 to 4.60 | 0.86 | 0.08 | 0.957 | Br 94% |
| 78 | 4.57 to 4.64 | 0.89 | 0.09 | 0.956 | Br 94% |
| 79 | 4.68 to 4.98 | 0.99 | 0.34 | 0.952 | Br 74% |
| 80 | 4.70 to 5.01 | 0.96 | 0.31 | 0.951 | Br 76% |
| 81 | 4.74 to 5.12 | 0.93 | 0.15 | 0.950 | Br 78% |
| 82 | 4.76 to 5.14 | 0.97 | 0.15 | 0.949 | Br 77% |
| 83 | 5.16 to 5.44 | 1.34 | 0.32 | 0.942 | Br 56% |
| 84 | 5.16 to 5.46 | 1.38 | 0.31 | 0.941 | Br 55% |
| 85 | 5.18 to 5.52 | 1.31 | 0.38 | 0.940 | Br 53% |
| 86 | 5.20 to 5.54 | 1.29 | 0.35 | 0.939 | Br 53% |
| 87 | 5.48 to 5.73 | 1.34 | 0.53 | 0.936 | Br 49% |
| 88 | 5.49 to 5.73 | 1.33 | 0.52 | 0.936 | Br 49% |
| 89 | 5.62 to 5.80 | 0.90 | 0.55 | 0.933 | Br 71% |
| 90 | 5.64 to 5.82 | 0.85 | 0.57 | 0.933 | Br 75% |
| 91 | 5.73 to 5.92 | 1.09 | 0.45 | 0.931 | Br 56% |
| 92 | 5.73 to 5.93 | 1.18 | 0.45 | 0.931 | Br 51% |
| 93 | 5.90 to 6.03 | 1.45 | 0.26 | 0.928 | Li 41% |
| 94 | 5.92 to 6.07 | 1.45 | 0.25 | 0.927 | Li 40% |
| 95 | 6.01 to 6.16 | 1.32 | 0.17 | 0.925 | Li 36% |
| 96 | 6.02 to 6.18 | 1.35 | 0.18 | 0.925 | Li 37% |
| 97 | 6.09 to 6.23 | 1.50 | 0.16 | 0.923 | Li 48% |
| 98 | 6.11 to 6.26 | 1.53 | 0.21 | 0.922 | Li 50% |
| 99 | 6.15 to 6.39 | 1.19 | 0.23 | 0.920 | Li 36% |
| 100 | 6.16 to 6.45 | 1.13 | 0.17 | 0.919 | Br 34% |
| 101 | 6.30 to 6.61 | 1.02 | 0.23 | 0.915 | Br 32% |
| 102 | 6.33 to 6.66 | 1.02 | 0.26 | 0.914 | Li 32% |
| 103 | 6.53 to 6.79 | 1.21 | 0.34 | 0.911 | Li 44% |
| 104 | 6.58 to 6.83 | 1.26 | 0.25 | 0.910 | Li 47% |
| 105 | 6.75 to 7.09 | 1.23 | 0.25 | 0.903 | Li 52% |
| 106 | 6.82 to 7.16 | 1.27 | 0.23 | 0.902 | Li 55% |
| 107 | 7.02 to 7.23 | 1.54 | 0.19 | 0.898 | Li 74% |
| 108 | 7.08 to 7.27 | 1.50 | 0.21 | 0.897 | Li 73% |
| 109 | 7.22 to 7.55 | 1.33 | 0.17 | 0.893 | Li 66% |
| 110 | 7.24 to 7.65 | 1.27 | 0.15 | 0.891 | Li 63% |
| 111 | 7.38 to 7.76 | 1.29 | 0.10 | 0.886 | Li 69% |
| 112 | 7.45 to 7.96 | 1.23 | 0.11 | 0.882 | Li 67% |
| 113 | 7.81 to 8.08 | 1.18 | 0.17 | 0.875 | Li 66% |
| 114 | 7.91 to 8.17 | 1.15 | 0.15 | 0.873 | Li 64% |
| 115 | 8.00 to 8.32 | 1.13 | 0.12 | 0.870 | Li 66% |
| 116 | 8.08 to 8.37 | 1.11 | 0.11 | 0.867 | Li 66% |
| 117 | 8.16 to 8.43 | 1.07 | 0.10 | 0.865 | Li 64% |
| 118 | 8.21 to 8.52 | 1.05 | 0.08 | 0.862 | Li 66% |
| 119 | 8.36 to 8.59 | 1.08 | 0.08 | 0.859 | Li 71% |
| 120 | 8.40 to 8.72 | 1.07 | 0.08 | 0.857 | Li 72% |
| 121 | 8.50 to 8.89 | 1.08 | 0.07 | 0.853 | Li 75% |
| 122 | 8.59 to 8.97 | 1.05 | 0.05 | 0.851 | Li 74% |
| 123 | 8.67 to 9.04 | 1.06 | 0.06 | 0.848 | Li 75% |
| 124 | 8.76 to 9.14 | 1.05 | 0.06 | 0.845 | Li 76% |
| 125 | 8.98 to 9.34 | 1.02 | 0.03 | 0.838 | Li 86% |
| 126 | 9.07 to 9.61 | 0.98 | 0.04 | 0.831 | Li 86% |

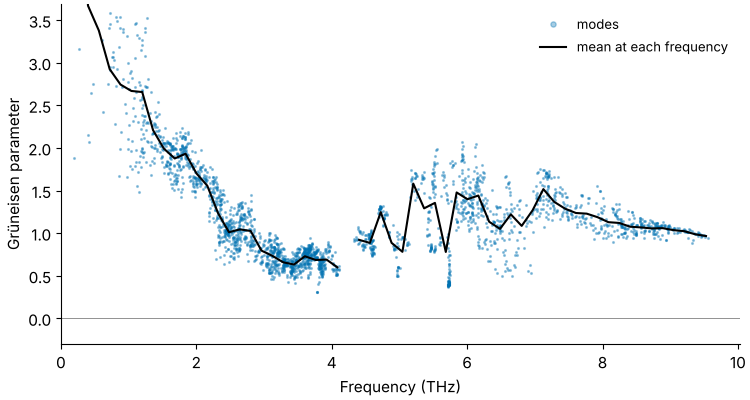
The volume Grüneisen parameters of 2,500 modes of S20 picked at random from the mesh, of which 14 lie outside the plot. A positive one softens as the crystal swells. Modes with a negative one hold 0.0% of the heat capacity at 300 K.

#### Expansion to first order

Warming at a fixed cell builds up a thermal pressure, positive in compression, whose slope with temperature is Σ c·γᵢ/V over the modes, where c is a mode's heat capacity. Letting the cell yield turns that into α = S·Σ c·γ/V. At 300 K, Cv = 2.8567 k per atom and V = 25.319 Å³ per atom, so Cv/V = 1.5578 MPa/K.

| Direction | γ, weighted by heat capacity | Thermal pressure's slope (MPa/K) | α (10⁻⁶/K) |
| --- | --- | --- | --- |
| xx | 1.484 | 2.311 | 30.15 |
| yy | 0.904 | 1.409 | 32.76 |
| zz | 1.328 | 2.069 | 36.20 |
| yz | −0.222 | −0.346 | 5.77 |
| xz | −0.002 | −0.003 | −0.33 |
| xy | −0.015 | −0.023 | −2.81 |

The first three add up to a volume coefficient of 99.1×10⁻⁶/K, and the shears are engineering strains. The tensor's principal values are 29.3, 31.8, 37.9×10⁻⁶/K. Zero-point motion alone swells the static cell by 0.90% in volume. The heat capacity at constant pressure adds T·V·α·C·α, which is 0.1039 k per atom at 300 K.

| T (K) | γ = αBV/Cv | α along a (10⁻⁶/K) | along b | along c | α volume | Volume over the static one (%) | Cp (J/(K mol of atoms)) |
| --- | --- | --- | --- | --- | --- | --- | --- |
| 30 | 1.742 | 6.52 | 7.74 | 15.42 | 33.04 | 0.940 | 4.913 |
| 40 | 1.495 | 9.74 | 11.06 | 19.06 | 43.51 | 0.978 | 7.542 |
| 50 | 1.362 | 12.60 | 13.89 | 21.74 | 52.00 | 1.026 | 9.908 |
| 75 | 1.212 | 18.29 | 19.60 | 26.07 | 67.72 | 1.177 | 14.541 |
| 100 | 1.153 | 22.17 | 23.75 | 28.53 | 78.06 | 1.360 | 17.673 |
| 125 | 1.124 | 24.73 | 26.64 | 30.03 | 84.85 | 1.564 | 19.771 |
| 150 | 1.108 | 26.45 | 28.62 | 30.99 | 89.38 | 1.783 | 21.205 |
| 200 | 1.091 | 28.47 | 31.01 | 32.08 | 94.69 | 2.244 | 22.959 |
| 250 | 1.083 | 29.53 | 32.28 | 32.64 | 97.48 | 2.725 | 23.963 |
| 300 | 1.079 | 30.15 | 33.03 | 32.96 | 99.10 | 3.217 | 24.615 |
| 350 | 1.076 | 30.53 | 33.50 | 33.16 | 100.12 | 3.715 | 25.085 |
| 400 | 1.074 | 30.79 | 33.81 | 33.29 | 100.79 | 4.218 | 25.451 |
| 450 | 1.073 | 30.97 | 34.03 | 33.38 | 101.26 | 4.723 | 25.755 |
| 500 | 1.072 | 31.10 | 34.19 | 33.45 | 101.60 | 5.230 | 26.019 |

Under 30 K the mesh is too coarse for the few modes that count. By 600 K the strain from warming has passed 1.7% in the mean or 3% in one direction, and a theory of first order gives no value.

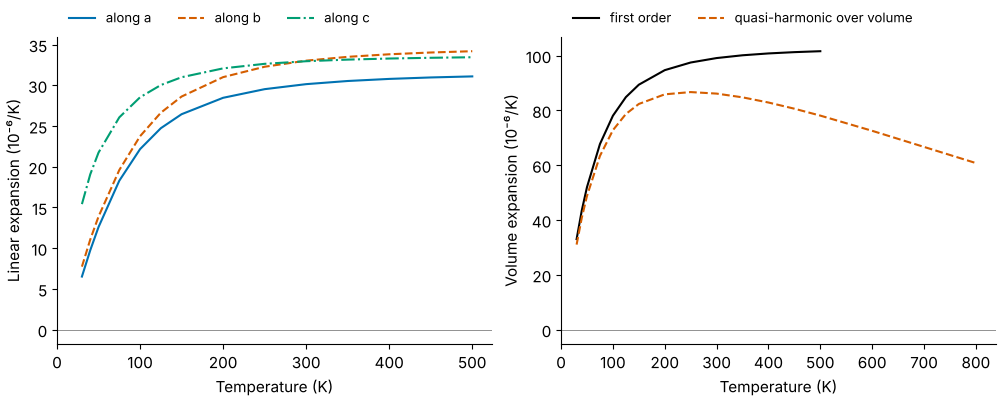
The coefficients of thermal expansion of S20, along the conventional cell's axes to first order (left) and of its volume (right). The first-order curves end before the strain from warming passes 1.7% in the mean or 3% in one direction. The quasi-harmonic curve ends where its least free energy leaves the volumes in the fit, or at 1,000 K.

#### The quasi-harmonic approximation over volume

At each of these volumes the cell's shape and the atoms were relaxed in the static potential, and the phonons were calculated again. Energies are in meV per atom, the static one being measured from the static minimum.

| Change (%) | Volume (Å³/atom) | Static energy | Static pressure (GPa) | Lowest mode (THz) | Mean (THz) | Phonons' free energy at 0 K | 300 K | 600 K | 900 K | In the fit |
| --- | --- | --- | --- | --- | --- | --- | --- | --- | --- | --- |
| −3.5 | 24.433 | 1.87 | 0.718 | 0.10 | 4.436 | 27.52 | −36.87 | −184.35 | −371.72 | yes |
| −2.0 | 24.813 | 0.58 | 0.379 | 0.08i | 4.371 | 27.11 | −38.21 | −186.95 | −375.59 | yes |
| −1.0 | 25.066 | 0.14 | 0.179 | 0.15i | 4.328 | 26.85 | −39.12 | −188.71 | −378.22 | yes |
| 0.0 | 25.319 | 0.00 | 0.000 | 0.19i | 4.288 | 26.60 | −40.01 | −190.43 | −380.79 | yes |
| 1.0 | 25.572 | 0.13 | −0.160 | 0.22i | 4.252 | 26.37 | −40.82 | −191.99 | −383.12 | yes |
| 2.0 | 25.825 | 0.50 | −0.303 | 0.24i | 4.217 | 26.16 | −41.59 | −193.49 | −385.35 | yes |
| 3.5 | 26.205 | 1.44 | −0.486 | 0.27i | 4.171 | 25.88 | −42.64 | −195.53 | −388.39 | yes |
| 5.0 | 26.585 | 2.78 | −0.635 | 0.29i | 4.133 | 25.64 | −43.53 | −197.23 | −390.91 | yes |
| 7.0 | 27.091 | 5.03 | −0.785 | 0.32i | 4.094 | 25.40 | −44.57 | −199.26 | −393.93 | yes |
| 9.5 | 27.724 | 8.39 | −0.901 | 0.36i | 4.057 | 25.17 | −45.56 | −201.15 | −396.71 | no |

Modes that are imaginary or under 0.1 THz are left out of the sums, and take their entropy with them. So the fit uses the longest run of volumes round the static one in which a real lowest mode keeps a third of its frequency, the share that is left out changes by under 0.05%, the cell relaxed, and the results lie on smooth curves.

The static energy is fitted by a third-order Birch–Murnaghan curve, which gives the calculated pressures within 0.01 GPa, and the phonons' free energy by a parabola, which misses it at 300 K by at most 0.051 meV per atom. Their sum F is least at the equilibrium volume. There B = V·∂²F/∂V², α = (∂s/∂V)/B with s the entropy, and Cp = Cv + T·V·B·α².

| T (K) | Volume (Å³/atom) | B (GPa) | α volume (10⁻⁶/K) | The same to first order | Cp (J/(K mol of atoms)) |
| --- | --- | --- | --- | --- | --- |
| 0 | 25.5355 | 16.6 | 0.0 | 0.0 | 0.000 |
| 50 | 25.5661 | 16.4 | 48.8 | 52.0 | 9.994 |
| 75 | 25.6026 | 16.3 | 63.4 | 67.7 | 14.625 |
| 100 | 25.6465 | 16.2 | 72.8 | 78.1 | 17.737 |
| 125 | 25.6950 | 16.0 | 78.7 | 84.8 | 19.803 |
| 150 | 25.7469 | 15.9 | 82.4 | 89.4 | 21.198 |
| 200 | 25.8559 | 15.7 | 85.9 | 94.7 | 22.869 |
| 250 | 25.9682 | 15.5 | 86.7 | 97.5 | 23.781 |
| 300 | 26.0805 | 15.3 | 86.1 | 99.1 | 24.334 |
| 350 | 26.1922 | 15.2 | 84.8 | 100.1 | 24.695 |
| 400 | 26.3025 | 15.1 | 82.9 | 100.8 | 24.944 |
| 450 | 26.4102 | 15.1 | 80.6 | 101.3 | 25.122 |
| 500 | 26.5152 | 15.0 | 78.1 | 101.6 | 25.251 |
| 600 | 26.7159 | 15.1 | 72.6 | none | 25.413 |
| 700 | 26.9026 | 15.4 | 66.7 | none | 25.494 |
| 800 | 27.0741 | 15.7 | 60.8 | none | 25.525 |

By 900 K the least free energy has left the volumes in the fit, and no value is given.

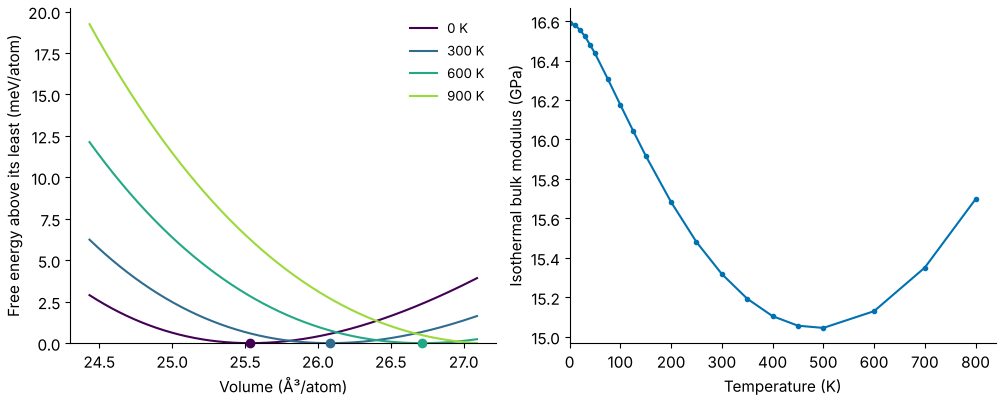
The fitted quasi-harmonic free energy of S20 against volume, each curve measured from its own lowest value, with a dot on each minimum that lies inside the range (left). The bulk modulus is the curvature at the minimum (right).

#### Error bars

The first-order calculation was repeated with a supercell of 126 atoms, a mesh of 8×4×4 and strains of ±1.0%. Its lowest mode is 0.06i THz. At 300 K the two runs give the following.

| Run | α along a (10⁻⁶/K) | along b | along c | α volume | γ = αBV/Cv | Static B (GPa) | Cp (J/(K mol of atoms)) | Entropy (J/(K mol of atoms)) |
| --- | --- | --- | --- | --- | --- | --- | --- | --- |
| Main | 30.15 | 33.03 | 32.96 | 99.10 | 1.08 | 16.95 | 24.62 | 39.05 |
| Repeated | 29.15 | 33.69 | 34.05 | 99.20 | 1.08 | 16.99 | 24.61 | 39.09 |

The fit over volume was repeated without an outer volume.

| Fit | B (GPa) | α volume (10⁻⁶/K) |
| --- | --- | --- |
| All volumes | 15.32 | 86.13 |
| Without the smallest | 15.69 | 84.19 |
| Without the largest | 15.13 | 88.04 |

| Value | Source | Arithmetic | Change |
| --- | --- | --- | --- |
| Volume expansion, first order (10⁻⁶/K) | supercell, mesh and strain | 99.20 − 99.10 | 0.10 |
| Volume expansion, first order (10⁻⁶/K) | the two theories | 86.13 − 99.10 | −12.97 |
| Volume expansion, quasi-harmonic over volume (10⁻⁶/K) | the two theories | 99.10 − 86.13 | 12.97 |
| Volume expansion, quasi-harmonic over volume (10⁻⁶/K) | the fit's range | 84.19 − 86.13 | −1.94 |
| Grüneisen parameter, αBV/Cv | supercell, mesh and strain | 1.08 − 1.08 | 0.00 |
| Grüneisen parameter, αBV/Cv | the two theories | −12.97 × 0.0109, which is BV/Cv in 10⁶ K | −0.14 |
| Cp (J/(K mol of atoms)) | supercell, mesh and strain | 24.61 − 24.62 | −0.01 |
| Cp (J/(K mol of atoms)) | the expansion's bar | 2 × 12.97/99.10 × 0.86, which is Cp − Cv | 0.23 |
| Vibrational entropy (J/(K mol of atoms)) | supercell, mesh and strain | 39.09 − 39.05 | 0.04 |
| Static bulk modulus (GPa) | supercell, mesh and strain | 16.99 − 16.95 | 0.04 |
| Bulk modulus, quasi-harmonic over volume (GPa) | the fit's range | 15.69 − 15.32 | 0.37 |

A value's bar is the root of the sum of the squares of its changes, and at least one in the last place that is printed.

### The polymorph's values

| At 300 K | Value | Error bar | The bar covers |
| --- | --- | --- | --- |
| Volume expansion, first order (10⁻⁶/K) | 99.1 | ±13.0 | supercell, mesh and strain; the two theories |
| Volume expansion, quasi-harmonic over volume (10⁻⁶/K) | 86.1 | ±13.1 | the two theories; the fit's range |
| Grüneisen parameter, αBV/Cv | 1.08 | ±0.14 | supercell, mesh and strain; the two theories |
| Cp (J/(K mol of atoms)) | 24.62 | ±0.23 | supercell, mesh and strain; the expansion's bar |
| Vibrational entropy (J/(K mol of atoms)) | 39.05 | ±0.04 | supercell, mesh and strain |
| Static bulk modulus (GPa) | 17.0 | ±0.1 | supercell, mesh and strain |
| Bulk modulus, quasi-harmonic over volume (GPa) | 15.3 | ±0.4 | the fit's range |
| Cp (J/(g K)) | 0.375 | ±0.004 | supercell, mesh and strain; the expansion's bar |
| Debye temperature of the hot limit, from the mean square frequency (K) | 302 | not calculated | nothing |

The linear expansion of S20 at 300 K, to first order and in 10⁻⁶/K, is:

| Run | Along a | Along b | Along c | Least principal value | Middle | Greatest |
| --- | --- | --- | --- | --- | --- | --- |
| Main | 30.1 | 33.0 | 33.0 | 29.3 | 31.8 | 37.9 |
| Repeated with other settings | 29.2 | 33.7 | 34.1 | 28.9 | 32.6 | 37.7 |

As a test, six supercells were drawn from the harmonic phonons' own distribution of displacements, with zero-point motion. This is the rms force that the harmonic constants miss in them, as a share of the whole, at the first of 100, 300 and 600 K where it passes 40%. A large share need not shift an element's mean frequency much.

| T (K) | All atoms of S20 | Li | Fe | Br | Sn |
| --- | --- | --- | --- | --- | --- |
| 300 | 34% | 51% | 34% | 32% | 25% |
| 600 | 47% | 67% | 45% | 45% | 33% |

No bar covers anharmonicity beyond the quasi-harmonic level or the functional's error. With the force constants interpolated between the supercell's own wave vectors, S20 has imaginary modes down to 0.20i THz, which are left out of any sum that meets them. At q = (1/27, 2/27, −11/27) in the conventional cell's reciprocal axes, interpolation gives 0.20i THz, and a supercell that holds that wave vector gives 0.33 THz. So that mode is an artefact of the interpolation. The potential has no spins, so magnetic order, its heat capacity and its coupling to the lattice are left out. In S20 47% of the rms force at 600 K isn't harmonic, so its values at that temperature and above are rough. For Li in S20 51% of the rms force isn't harmonic at 300 K, so that element's motion is rough from there. No separate long-range electric term is added to the phonons, so the splitting of longitudinal from transverse optical modes is missing at Γ and rough near it. Values above room temperature assume that the phase survives.

## Inelastic neutron scattering of polymorph S20

The phonons here are calculated in the learned interatomic potential that was used for the structure search.

A neutron that creates a phonon loses that phonon's energy, so the scattering at each momentum transfer Q maps the spectrum. For one mode of angular frequency ω and eigenvector e, the strength is |Σ b·exp(−Q·U·Q/2)·(Q·e)/√m|²·(n + 1)·ħ/(2ω). Σ runs over the primitive cell's N atoms, b is the natural element's coherent scattering length in pymatgen's table, U the atom's mean square displacement, m its mass and n the mode's occupation. The dynamical matrix is taken at Q with the atoms' positions in its phases, so e already holds the phase factor through which the atoms interfere. S(Q, E) is the sum of the strengths in an energy bin, averaged over the directions of Q, and divided by N and by the bin's width. Modes under 0.1 THz are left out.

### Polymorph S20

The phonons are the learned potential's, from a supercell of 252 atoms. In each of 40 shells of Q, 0.25 1/Å thick, 100 vectors were drawn at random. The table gives S(Q, E) in thousandths of fm² per meV and atom, averaged over ranges of Q in 1/Å. Empty rows are skipped. Below the optical modes the scattering comes from few of the vectors, and is the least sure. Warming fills the low modes, but its thermal factor also weakens every one-phonon line, so the warm spectrum can lie under the cold one at high energies.

| Energy (meV) | 20 K, Q 0 to 2 | 20 K, Q 2 to 4 | 20 K, Q 4 to 6 | 20 K, Q 6 to 8 | 20 K, Q 8 to 10 | 300 K, Q 2 to 10 |
| --- | --- | --- | --- | --- | --- | --- |
| 0.0 to 1.0 | 0.9 | 20.4 | 18.3 | 236.3 | 302.1 | 627.7 |
| 1.0 to 2.1 | 2.6 | 56.5 | 88.5 | 318.6 | 204.8 | 746.2 |
| 2.1 to 3.1 | 3.1 | 48.1 | 136.2 | 171.9 | 294.6 | 567.9 |
| 3.1 to 4.1 | 4.3 | 45.3 | 130.6 | 224.0 | 381.9 | 535.6 |
| 4.1 to 5.2 | 7.0 | 59.9 | 178.0 | 296.3 | 428.4 | 568.7 |
| 5.2 to 6.2 | 8.0 | 84.1 | 187.6 | 354.7 | 475.3 | 571.9 |
| 6.2 to 7.2 | 7.8 | 64.6 | 155.4 | 296.3 | 479.1 | 433.4 |
| 7.2 to 8.3 | 9.4 | 77.1 | 182.9 | 341.9 | 497.3 | 431.2 |
| 8.3 to 9.3 | 5.9 | 49.1 | 116.8 | 221.0 | 319.7 | 249.6 |
| 9.3 to 10.3 | 10.3 | 82.3 | 212.9 | 347.7 | 558.6 | 389.6 |
| 10.3 to 11.4 | 9.2 | 59.3 | 153.9 | 268.9 | 404.7 | 266.0 |
| 11.4 to 12.4 | 4.1 | 34.4 | 86.4 | 148.0 | 214.4 | 141.2 |
| 12.4 to 13.4 | 5.9 | 47.5 | 113.0 | 216.7 | 340.8 | 190.1 |
| 13.4 to 14.5 | 5.6 | 43.4 | 114.3 | 210.7 | 299.7 | 168.3 |
| 14.5 to 15.5 | 6.2 | 47.9 | 129.5 | 225.1 | 341.9 | 175.7 |
| 15.5 to 16.5 | 4.0 | 35.7 | 88.3 | 157.1 | 253.6 | 126.0 |
| 16.5 to 17.6 | 0.9 | 9.0 | 24.4 | 43.8 | 60.0 | 32.6 |
| 17.6 to 18.6 | 0.9 | 6.8 | 20.7 | 32.3 | 49.5 | 23.8 |
| 18.6 to 19.6 | 2.3 | 14.7 | 38.0 | 66.9 | 104.8 | 47.7 |
| 19.6 to 20.7 | 2.5 | 12.6 | 36.0 | 60.3 | 103.3 | 44.0 |
| 20.7 to 21.7 | 1.6 | 8.0 | 20.2 | 34.5 | 58.3 | 23.4 |
| 21.7 to 22.7 | 3.1 | 14.0 | 37.9 | 71.2 | 100.1 | 40.4 |
| 22.7 to 23.8 | 4.0 | 19.5 | 47.0 | 91.7 | 134.4 | 52.5 |
| 23.8 to 24.8 | 2.4 | 11.3 | 35.3 | 57.7 | 87.1 | 32.6 |
| 24.8 to 25.8 | 3.2 | 16.5 | 39.6 | 72.6 | 99.3 | 38.6 |
| 25.8 to 26.9 | 1.9 | 8.4 | 24.9 | 46.7 | 61.9 | 24.1 |
| 26.9 to 27.9 | 2.1 | 9.8 | 25.0 | 50.8 | 69.5 | 25.5 |
| 27.9 to 28.9 | 1.1 | 4.5 | 12.8 | 23.8 | 35.7 | 11.9 |
| 28.9 to 30.0 | 1.3 | 9.1 | 21.3 | 38.5 | 44.2 | 17.0 |
| 30.0 to 31.0 | 1.0 | 6.0 | 14.8 | 25.0 | 32.2 | 11.3 |
| 31.0 to 32.0 | 0.8 | 4.8 | 10.7 | 17.5 | 25.6 | 8.3 |
| 32.0 to 33.1 | 0.8 | 4.8 | 12.1 | 18.4 | 23.8 | 8.7 |
| 33.1 to 34.1 | 1.4 | 8.0 | 20.4 | 35.0 | 49.3 | 16.2 |
| 34.1 to 35.1 | 1.3 | 8.0 | 19.3 | 33.7 | 45.2 | 15.0 |
| 35.1 to 36.2 | 1.2 | 7.3 | 17.3 | 29.3 | 38.4 | 12.8 |
| 36.2 to 37.2 | 0.8 | 4.8 | 12.2 | 19.0 | 25.9 | 8.3 |
| 37.2 to 38.2 | 0.3 | 2.5 | 6.6 | 8.9 | 12.0 | 4.0 |
| 38.2 to 39.3 | 0.4 | 2.0 | 5.1 | 7.4 | 9.6 | 3.1 |
| 39.3 to 40.3 | 0.0 | 0.4 | 1.0 | 1.1 | 1.4 | 0.5 |

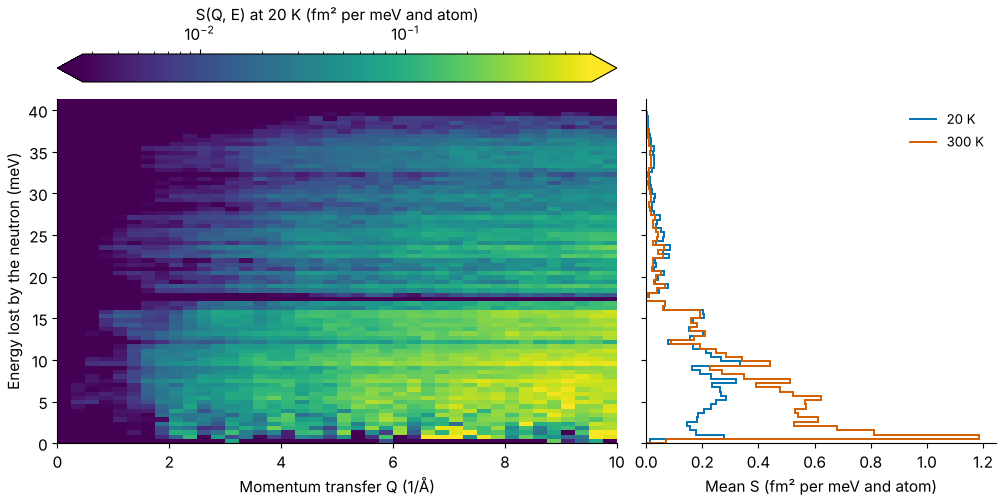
The coherent one-phonon scattering by a powder of S20 at 20 K (left, on a logarithmic scale), and its mean over Q from 2 to 10 1/Å at two temperatures (right). The speckle comes from sampling 100 vectors in each shell of Q.

These are the peaks of the mean spectrum at 20 K. A peak is a bin, 0.52 meV wide, that stands over three combined standard errors above the dip between it and any higher one. The search starts after the first bin that lies wholly above 0.1 THz, and at most the ten highest are listed.

| Energy (meV) | THz | S (fm² per meV and atom) | Standard error of S over ten batches of directions |
| --- | --- | --- | --- |
| 5.4 | 1.31 | 0.2834 | ±0.0121 |
| 7.5 | 1.81 | 0.3187 | ±0.0039 |
| 9.6 | 2.31 | 0.3344 | ±0.0060 |
| 13.2 | 3.18 | 0.2014 | ±0.0051 |
| 14.2 | 3.43 | 0.1820 | ±0.0030 |
| 15.2 | 3.68 | 0.2071 | ±0.0035 |
| 18.9 | 4.56 | 0.0792 | ±0.0019 |
| 20.4 | 4.93 | 0.0646 | ±0.0022 |
| 22.5 | 5.43 | 0.0801 | ±0.0022 |
| 23.5 | 5.68 | 0.0863 | ±0.0014 |

### Limits

As a test, six supercells were drawn from the harmonic phonons' own distribution of displacements, with zero-point motion. This is the rms force that the harmonic constants miss in them, as a share of the whole, at the first of 100, 300 and 600 K where it passes 40%. A large share need not shift an element's mean frequency much.

| T (K) | All atoms of S20 | Li | Fe | Br | Sn |
| --- | --- | --- | --- | --- | --- |
| 300 | 34% | 51% | 34% | 32% | 25% |
| 600 | 47% | 67% | 45% | 45% | 33% |

The bars cover the sampling alone. Incoherent scattering, absorption, scattering by several phonons and the modes' widths are left out, as is which Q and E an instrument can reach. With the force constants interpolated between the supercell's own wave vectors, S20 has imaginary modes down to 0.20i THz, which are left out of any sum that meets them. At q = (1/27, 2/27, −11/27) in the conventional cell's reciprocal axes, interpolation gives 0.20i THz, and a supercell that holds that wave vector gives 0.33 THz. So that mode is an artefact of the interpolation. In S20 47% of the rms force at 600 K isn't harmonic, so its values at that temperature and above are rough. For Li in S20 51% of the rms force isn't harmonic at 300 K, so that element's motion is rough from there. No separate long-range electric term is added to the phonons, so the splitting of longitudinal from transverse optical modes is missing at Γ and rough near it. The potential has no spins, and magnetic scattering is left out.

## Powder patterns and thermal motion of polymorph S20

DFT here is VASP in r²SCAN+rVV10.

The phonons here are calculated in the learned interatomic potential that was used for the structure search.

A powder pattern is how a laboratory would recognise the phase. The lines' places follow from the cell by Bragg's law, λ = 2d sin θ, and their strengths from the structure factor F = Σ f·exp(−2π² g·U·g)·exp(2πi g·r), summed over the atoms. Here g is the reciprocal vector of length 1/d, r an atom's place, U its tensor of mean square displacements, and f its scattering strength. For X-rays f starts at the atomic number and falls with sin θ/λ, and for neutrons it's a fixed length, which doesn't grow with the atomic number. Both come from standard tables for neutral, natural atoms. The wavelength is set to λ = 1.5406 Å (copper Kα₁) throughout.

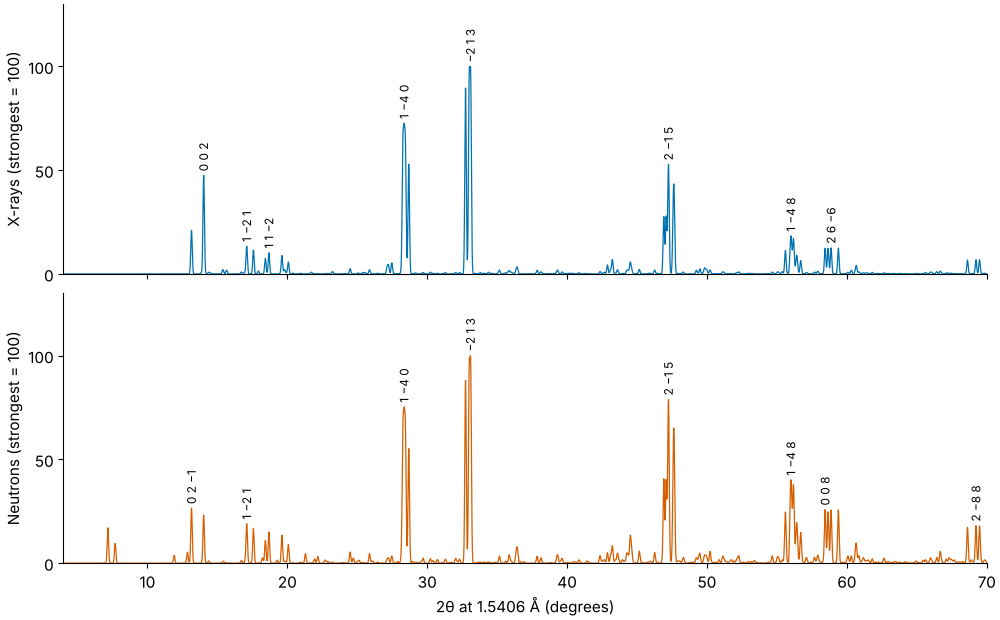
The calculated powder pattern of S20, for X-rays (top) and neutrons (bottom). Lines are given a full width of 0.12°, and some strong peaks are labelled, in the conventional cell of S20, by the reflection that adds the most at their top.

### Polymorph S20

DFT's static cell, in P-1, has a = 6.521, b = 13.740 and c = 13.745 Å, with α = 112.4°, β = 94.5° and γ = 103.7°. The thermal strain comes from the learned potential's phonons in twelve strained cells. To first order it is the elastic compliance times Σ E·γ/V, where E is a mode's energy with its zero-point part, γ its Grüneisen tensor and V the volume. At 300 K that gives 1.00%, 1.10% and 1.04% along a, b and c. The cell then has a = 6.586, b = 13.892 and c = 13.887 Å, with α = 112.3°, β = 94.6° and γ = 103.6°, which is 3.3% larger in volume. The fractional coordinates are left as DFT's.

#### Thermal motion

An atom of mass m has U = Σ E·e·e*/(m·ω²), averaged over the mesh's wave vectors and summed over the branches, where E is a mode's energy with its zero-point part and e the atom's part of its eigenvector. These come from the learned potential's harmonic phonons, on a mesh of 12×6×6. A finite mesh misses a little of the longest waves' motion. At 300 K the distinct sites have the following, in Å², with B = 8π²U for the mean.

| Element and Wyckoff letter | x | y | z | Least U | Middle | Greatest | Mean U | B |
| --- | --- | --- | --- | --- | --- | --- | --- | --- |
| Li i | 0.0047 | 0.7541 | 0.7488 | 0.0262 | 0.0288 | 0.0475 | 0.0342 | 2.70 |
| Li i | 0.5757 | 0.8940 | 0.7493 | 0.0257 | 0.0317 | 0.0526 | 0.0367 | 2.89 |
| Li i | 0.1416 | 0.5394 | 0.2500 | 0.0267 | 0.0286 | 0.0485 | 0.0346 | 2.73 |
| Li i | 0.7111 | 0.6799 | 0.2515 | 0.0258 | 0.0314 | 0.0520 | 0.0364 | 2.87 |
| Fe i | 0.8596 | 0.9744 | 0.2505 | 0.0142 | 0.0165 | 0.0249 | 0.0185 | 1.46 |
| Fe i | 0.7217 | 0.1888 | 0.7501 | 0.0141 | 0.0165 | 0.0246 | 0.0184 | 1.45 |
| Br i | 0.7098 | 0.7989 | 0.8711 | 0.0143 | 0.0214 | 0.0237 | 0.0198 | 1.56 |
| Br i | 0.8675 | 0.0914 | 0.8652 | 0.0154 | 0.0166 | 0.0220 | 0.0180 | 1.42 |
| Br i | 0.7228 | 0.0465 | 0.1292 | 0.0167 | 0.0215 | 0.0242 | 0.0208 | 1.64 |
| Br i | 0.1513 | 0.6590 | 0.8710 | 0.0143 | 0.0225 | 0.0229 | 0.0199 | 1.57 |
| Br i | 0.5682 | 0.5188 | 0.8722 | 0.0152 | 0.0210 | 0.0243 | 0.0202 | 1.59 |
| Br i | 0.1198 | 0.1492 | 0.3722 | 0.0156 | 0.0229 | 0.0243 | 0.0209 | 1.65 |
| Br i | 0.5687 | 0.7797 | 0.1357 | 0.0143 | 0.0169 | 0.0217 | 0.0176 | 1.39 |
| Br i | 0.8462 | 0.5841 | 0.3716 | 0.0142 | 0.0222 | 0.0232 | 0.0198 | 1.57 |
| Br i | 0.0062 | 0.8776 | 0.3655 | 0.0153 | 0.0167 | 0.0220 | 0.0180 | 1.42 |
| Br i | 0.5853 | 0.2604 | 0.6278 | 0.0166 | 0.0215 | 0.0248 | 0.0209 | 1.65 |
| Br i | 0.2870 | 0.4440 | 0.3701 | 0.0143 | 0.0215 | 0.0223 | 0.0194 | 1.53 |
| Br i | 0.7051 | 0.3041 | 0.3721 | 0.0153 | 0.0208 | 0.0231 | 0.0197 | 1.56 |
| Br i | 0.9824 | 0.3634 | 0.8708 | 0.0156 | 0.0227 | 0.0237 | 0.0207 | 1.63 |
| Br i | 0.4298 | 0.9939 | 0.6343 | 0.0146 | 0.0169 | 0.0225 | 0.0180 | 1.42 |
| Sn i | 0.5680 | 0.3925 | 0.2498 | 0.0120 | 0.0143 | 0.0186 | 0.0150 | 1.18 |

| T (K) | Mean U of Li | Mean U of Fe | Mean U of Br | Mean U of Sn |
| --- | --- | --- | --- | --- |
| 0 | 0.0114 | 0.0026 | 0.0025 | 0.0016 |
| 100 | 0.0161 | 0.0067 | 0.0069 | 0.0053 |
| 200 | 0.0251 | 0.0125 | 0.0132 | 0.0101 |
| 300 | 0.0355 | 0.0185 | 0.0195 | 0.0150 |
| 400 | 0.0462 | 0.0245 | 0.0260 | 0.0199 |
| 600 | 0.0681 | 0.0366 | 0.0388 | 0.0298 |
| 900 | 0.1013 | 0.0547 | 0.0582 | 0.0446 |

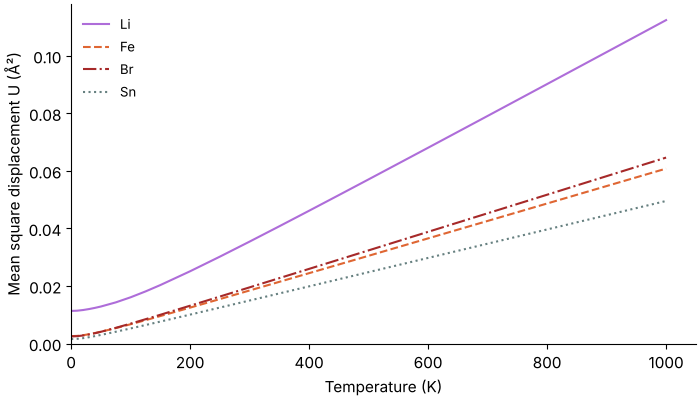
The harmonic mean square displacement along one direction in S20, averaged over directions and over each element's atoms. What remains at 0 K is zero-point motion.

#### The strongest X-ray line, worked through

For 1 3 1, d = 2.7333 Å, so 2θ = 32.74° and sin θ/λ = 0.1829 per Å. Each element's sum is over its atoms in the calculated cell of 42, and holds their phases and thermal factors.

| Element | f (electrons) | Sum, real part | Imaginary part |
| --- | --- | --- | --- |
| Li | 1.79 | 7.281 | 0.000 |
| Fe | 20.64 | 3.720 | 0.000 |
| Br | 28.52 | 26.144 | 0.000 |
| Sn | 41.31 | 1.923 | 0.000 |

Adding f times each sum gives |F| = 914.9 electrons. The line's strength is |F|² times the number of equivalent reflections, 2, times the Lorentz and polarisation factor (1 + cos²2θ)/(sin²θ·cos θ) = 22.4. Neutrons have the same form without the factor 1 + cos²2θ.

#### Lines

From 2θ = 3.1° to 70°, 171 distinct reflections reach 1% of the strongest for X-rays or for neutrons. These are the 150 strongest. Reflections that overlap are listed apart.

| h k l | d (Å) | 2θ (°) | Equivalents | X-ray F (electrons) | X-ray strength (strongest = 100) | Neutron F (fm) | Neutron strength (strongest = 100) |
| --- | --- | --- | --- | --- | --- | --- | --- |
| 0 1 0 | 12.3124 | 7.17 | 2 | 3.7 | 0.0 | 21.0 | 19.4 |
| 0 1 −1 | 11.4772 | 7.70 | 2 | 3.1 | 0.0 | 16.9 | 10.8 |
| 0 1 1 | 7.4222 | 11.91 | 2 | 2.2 | 0.0 | 16.6 | 4.4 |
| 0 1 −2 | 6.8782 | 12.86 | 2 | 4.0 | 0.0 | 21.0 | 6.0 |
| 0 2 −1 | 6.7266 | 13.15 | 2 | 171.4 | 23.4 | 47.8 | 30.1 |
| 0 0 2 | 6.3118 | 14.02 | 2 | 271.7 | 51.7 | 47.5 | 26.2 |
| 1 0 0 | 6.2867 | 14.08 | 2 | 59.0 | 2.4 | 4.0 | 0.2 |
| 1 −1 1 | 5.7556 | 15.38 | 2 | 56.2 | 1.8 | 3.7 | 0.1 |
| −1 1 1 | 5.6546 | 15.66 | 2 | 60.6 | 2.1 | 4.7 | 0.2 |
| 1 1 −1 | 5.3000 | 16.71 | 2 | 46.9 | 1.1 | 13.5 | 1.5 |
| 1 −2 1 | 5.1811 | 17.10 | 2 | 178.5 | 14.9 | 52.3 | 21.5 |
| 1 1 0 | 5.0416 | 17.58 | 2 | 170.6 | 12.8 | 50.8 | 19.1 |
| 1 0 −2 | 4.9429 | 17.93 | 2 | 61.0 | 1.6 | 4.8 | 0.2 |
| 0 1 2 | 4.8645 | 18.22 | 2 | 2.3 | 0.0 | 20.5 | 2.9 |
| 0 2 1 | 4.8100 | 18.43 | 2 | 144.2 | 8.3 | 42.9 | 12.4 |
| 1 1 −2 | 4.7453 | 18.68 | 2 | 171.2 | 11.4 | 50.9 | 17.1 |
| 0 1 −3 | 4.6012 | 19.27 | 2 | 0.4 | 0.0 | 16.1 | 1.6 |
| −1 2 1 | 4.5221 | 19.62 | 2 | 167.0 | 9.8 | 50.6 | 15.3 |
| 0 3 −1 | 4.4810 | 19.80 | 2 | 80.5 | 2.2 | 12.8 | 1.0 |
| 0 2 −3 | 4.4202 | 20.07 | 2 | 138.0 | 6.4 | 42.2 | 10.2 |
| 1 −3 1 | 4.1698 | 21.29 | 2 | 11.4 | 0.0 | 20.2 | 2.1 |
| 1 2 −1 | 4.1684 | 21.30 | 2 | 11.4 | 0.0 | 24.8 | 3.1 |
| 1 2 −2 | 4.0462 | 21.95 | 2 | 22.3 | 0.1 | 21.9 | 2.3 |
| 1 −3 0 | 4.0051 | 22.18 | 2 | 28.4 | 0.2 | 27.9 | 3.7 |
| 1 −3 2 | 3.9153 | 22.69 | 2 | 12.9 | 0.0 | 18.9 | 1.6 |
| 1 −2 3 | 3.6320 | 24.49 | 2 | 113.5 | 2.9 | 39.5 | 6.1 |
| 1 2 −3 | 3.6000 | 24.71 | 2 | 21.1 | 0.1 | 26.9 | 2.8 |
| −1 3 1 | 3.5417 | 25.12 | 2 | 12.5 | 0.0 | 20.5 | 1.6 |
| 1 1 2 | 3.4406 | 25.88 | 2 | 104.5 | 2.2 | 37.9 | 5.0 |
| 1 3 −1 | 3.2845 | 27.13 | 2 | 142.1 | 3.6 | 24.8 | 2.0 |
| 1 −4 2 | 3.2720 | 27.23 | 2 | 161.4 | 4.6 | 29.2 | 2.7 |
| −2 1 1 | 3.2444 | 27.47 | 2 | 185.7 | 6.0 | 35.2 | 3.9 |
| 1 1 −4 | 3.1674 | 28.15 | 2 | 81.0 | 1.1 | 32.3 | 3.1 |
| 0 0 4 | 3.1559 | 28.26 | 2 | 609.3 | 60.8 | 146.0 | 63.2 |
| 1 −4 0 | 3.1454 | 28.35 | 2 | 609.3 | 60.4 | 146.9 | 63.6 |
| 1 3 −3 | 3.1350 | 28.45 | 2 | 611.2 | 60.3 | 147.5 | 63.6 |
| 2 −1 1 | 3.1100 | 28.68 | 2 | 609.9 | 59.1 | 147.0 | 62.3 |
| −1 2 3 | 3.0049 | 29.71 | 2 | 75.3 | 0.8 | 31.7 | 2.7 |
| 0 2 3 | 2.9547 | 30.22 | 2 | 80.7 | 0.9 | 30.0 | 2.4 |
| 2 1 −2 | 2.9076 | 30.73 | 2 | 49.5 | 0.3 | 23.7 | 1.4 |
| 2 1 0 | 2.8549 | 31.31 | 2 | 68.7 | 0.6 | 28.1 | 1.9 |
| 2 −3 2 | 2.7920 | 32.03 | 2 | 77.2 | 0.7 | 30.1 | 2.1 |
| 0 2 −5 | 2.7685 | 32.31 | 2 | 80.7 | 0.8 | 30.8 | 2.2 |
| 1 3 1 | 2.7333 | 32.74 | 2 | 914.9 | 100.0 | 210.9 | 100.0 |
| 1 −4 4 | 2.7122 | 33.00 | 2 | 912.5 | 97.8 | 210.9 | 98.5 |
| −2 1 3 | 2.7035 | 33.11 | 2 | 914.0 | 97.4 | 211.9 | 98.8 |
| 0 5 −2 | 2.6996 | 33.16 | 2 | 59.5 | 0.4 | 30.1 | 2.0 |
| −2 3 2 | 2.5503 | 35.16 | 2 | 132.4 | 1.8 | 43.3 | 3.7 |
| 0 5 −4 | 2.5023 | 35.86 | 2 | 134.0 | 1.8 | 48.2 | 4.4 |
| 2 1 −4 | 2.4687 | 36.36 | 2 | 143.2 | 1.9 | 46.9 | 4.1 |
| 1 −2 5 | 2.4651 | 36.42 | 2 | 112.4 | 1.2 | 40.6 | 3.0 |
| 0 5 0 | 2.4625 | 36.46 | 2 | 142.9 | 1.9 | 50.8 | 4.8 |
| 2 1 2 | 2.3749 | 37.85 | 2 | 137.2 | 1.6 | 45.3 | 3.5 |
| 1 1 4 | 2.3582 | 38.13 | 2 | 113.8 | 1.1 | 41.7 | 3.0 |
| 1 5 −2 | 2.2926 | 39.27 | 2 | 104.0 | 0.9 | 35.0 | 2.0 |
| 2 −3 4 | 2.2890 | 39.33 | 2 | 137.2 | 1.5 | 45.8 | 3.4 |
| 1 −6 3 | 2.2718 | 39.64 | 2 | 118.0 | 1.1 | 38.6 | 2.4 |
| 1 1 −6 | 2.2078 | 40.84 | 2 | 84.2 | 0.5 | 33.7 | 1.7 |
| 3 0 −1 | 2.1331 | 42.34 | 2 | 92.3 | 0.6 | 37.1 | 1.9 |
| 3 −3 0 | 2.1315 | 42.37 | 2 | 106.6 | 0.8 | 41.2 | 2.4 |
| −1 2 5 | 2.1185 | 42.64 | 2 | 84.2 | 0.5 | 34.8 | 1.7 |
| 1 3 3 | 2.1072 | 42.88 | 2 | 270.3 | 4.8 | 64.1 | 5.7 |
| 1 5 0 | 2.0969 | 43.11 | 2 | 170.7 | 1.9 | 52.7 | 3.8 |
| 1 −4 6 | 2.0912 | 43.23 | 2 | 252.6 | 4.1 | 59.8 | 4.8 |
| −2 1 5 | 2.0904 | 43.24 | 2 | 236.0 | 3.6 | 55.8 | 4.2 |
| 2 4 −3 | 2.0807 | 43.46 | 2 | 72.3 | 0.3 | 33.9 | 1.5 |
| 0 5 −6 | 2.0743 | 43.60 | 2 | 185.4 | 2.2 | 62.8 | 5.3 |
| 2 −6 1 | 2.0698 | 43.70 | 2 | 63.9 | 0.3 | 31.9 | 1.4 |
| 2 −6 3 | 2.0446 | 44.27 | 2 | 177.4 | 1.9 | 61.7 | 5.0 |
| 1 −6 5 | 2.0401 | 44.37 | 2 | 162.0 | 1.6 | 51.1 | 3.4 |
| 3 0 −3 | 2.0346 | 44.49 | 2 | 191.2 | 2.2 | 63.1 | 5.1 |
| −2 3 4 | 2.0337 | 44.52 | 2 | 174.4 | 1.8 | 55.8 | 4.0 |
| 2 4 −1 | 2.0329 | 44.53 | 2 | 183.1 | 2.0 | 63.3 | 5.2 |
| 0 5 2 | 2.0294 | 44.62 | 2 | 186.8 | 2.1 | 64.0 | 5.3 |
| −3 3 2 | 2.0062 | 45.16 | 2 | 198.2 | 2.3 | 65.8 | 5.5 |
| 2 1 −6 | 1.9609 | 46.26 | 2 | 172.7 | 1.7 | 56.8 | 3.9 |
| −1 4 4 | 1.9352 | 46.91 | 2 | 753.1 | 30.5 | 196.3 | 45.4 |
| 0 7 −3 | 1.9287 | 47.08 | 2 | 757.7 | 30.6 | 195.9 | 44.9 |
| 1 3 −7 | 1.9229 | 47.23 | 2 | 757.0 | 30.4 | 197.9 | 45.6 |
| 2 −1 5 | 1.9218 | 47.26 | 2 | 759.0 | 30.5 | 198.9 | 46.0 |
| 3 2 −2 | 1.9093 | 47.59 | 2 | 766.8 | 30.6 | 200.5 | 46.2 |
| 3 −5 1 | 1.9067 | 47.66 | 2 | 760.1 | 30.0 | 198.8 | 45.3 |
| 0 6 1 | 1.9054 | 47.69 | 2 | 55.8 | 0.2 | 36.9 | 1.6 |
| 2 1 4 | 1.8827 | 48.30 | 2 | 128.4 | 0.8 | 44.7 | 2.2 |
| 0 7 −1 | 1.8489 | 49.24 | 2 | 192.6 | 1.8 | 45.3 | 2.2 |
| 2 5 −2 | 1.8446 | 49.37 | 2 | 48.4 | 0.1 | 36.0 | 1.4 |
| 2 −6 5 | 1.8405 | 49.48 | 2 | 150.2 | 1.1 | 55.5 | 3.3 |
| 0 7 −5 | 1.8402 | 49.49 | 2 | 162.6 | 1.3 | 37.2 | 1.5 |
| 3 2 0 | 1.8295 | 49.80 | 2 | 213.4 | 2.1 | 52.6 | 2.9 |
| −3 5 1 | 1.8274 | 49.86 | 2 | 163.7 | 1.3 | 39.0 | 1.6 |
| 3 −5 3 | 1.8230 | 49.99 | 2 | 196.0 | 1.8 | 47.9 | 2.4 |
| 2 4 1 | 1.8162 | 50.19 | 2 | 140.3 | 0.9 | 53.2 | 3.0 |
| 1 −2 7 | 1.8151 | 50.22 | 2 | 116.8 | 0.6 | 43.6 | 2.0 |
| 2 −3 6 | 1.8148 | 50.23 | 2 | 114.2 | 0.6 | 41.7 | 1.8 |
| 3 0 −5 | 1.7859 | 51.10 | 2 | 121.2 | 0.7 | 45.5 | 2.1 |
| 3 −3 4 | 1.7846 | 51.14 | 2 | 103.2 | 0.5 | 41.1 | 1.7 |
| 1 1 6 | 1.7531 | 52.13 | 2 | 120.8 | 0.6 | 45.8 | 2.1 |
| 3 0 3 | 1.7492 | 52.26 | 2 | 112.2 | 0.5 | 43.9 | 1.9 |
| −3 3 4 | 1.7487 | 52.27 | 2 | 114.0 | 0.5 | 44.6 | 2.0 |
| −1 6 3 | 1.6773 | 54.68 | 2 | 134.5 | 0.7 | 45.0 | 1.9 |
| 2 4 −7 | 1.6675 | 55.02 | 2 | 157.9 | 0.9 | 58.4 | 3.1 |
| 1 1 −8 | 1.6648 | 55.12 | 2 | 143.1 | 0.8 | 51.5 | 2.4 |
| 0 7 1 | 1.6519 | 55.59 | 2 | 422.3 | 6.5 | 127.0 | 14.4 |
| 1 3 5 | 1.6512 | 55.62 | 2 | 421.7 | 6.5 | 125.0 | 13.9 |
| 2 6 −2 | 1.6422 | 55.95 | 2 | 426.9 | 6.6 | 128.9 | 14.6 |
| −2 1 7 | 1.6416 | 55.97 | 2 | 419.1 | 6.3 | 124.1 | 13.6 |
| 1 −4 8 | 1.6404 | 56.01 | 2 | 423.2 | 6.4 | 125.7 | 13.9 |
| 0 7 −7 | 1.6396 | 56.04 | 2 | 425.4 | 6.5 | 128.1 | 14.4 |
| −2 6 3 | 1.6385 | 56.08 | 2 | 164.9 | 1.0 | 61.4 | 3.3 |
| 3 4 −3 | 1.6372 | 56.13 | 2 | 159.8 | 0.9 | 54.0 | 2.6 |
| 3 2 2 | 1.6365 | 56.16 | 2 | 426.2 | 6.5 | 127.2 | 14.2 |
| 2 −8 4 | 1.6360 | 56.18 | 2 | 423.9 | 6.4 | 128.2 | 14.4 |
| −3 5 3 | 1.6351 | 56.21 | 2 | 419.4 | 6.3 | 125.3 | 13.7 |
| 3 −7 2 | 1.6347 | 56.23 | 2 | 140.5 | 0.7 | 48.0 | 2.0 |
| 3 2 −6 | 1.6307 | 56.38 | 2 | 423.9 | 6.4 | 126.7 | 14.0 |
| 3 −5 5 | 1.6288 | 56.45 | 2 | 424.7 | 6.4 | 127.0 | 14.0 |
| 1 5 −8 | 1.6223 | 56.69 | 2 | 139.2 | 0.7 | 47.7 | 2.0 |
| −4 2 2 | 1.6222 | 56.70 | 2 | 423.6 | 6.3 | 126.7 | 13.9 |
| −1 2 7 | 1.6115 | 57.11 | 2 | 145.2 | 0.7 | 53.6 | 2.5 |
| 4 0 −1 | 1.5969 | 57.68 | 2 | 169.7 | 1.0 | 59.8 | 3.0 |
| 3 −7 0 | 1.5918 | 57.88 | 2 | 153.3 | 0.8 | 51.9 | 2.2 |
| 4 −4 1 | 1.5903 | 57.94 | 2 | 166.7 | 0.9 | 58.6 | 2.9 |
| 0 0 8 | 1.5779 | 58.44 | 2 | 645.0 | 13.6 | 184.6 | 28.1 |
| 3 4 −5 | 1.5756 | 58.53 | 2 | 146.2 | 0.7 | 50.7 | 2.1 |
| 2 −8 0 | 1.5727 | 58.65 | 2 | 646.9 | 13.6 | 182.7 | 27.3 |
| 2 6 −6 | 1.5675 | 58.87 | 2 | 656.3 | 13.8 | 185.8 | 28.1 |
| 4 −2 2 | 1.5550 | 59.39 | 2 | 660.7 | 13.7 | 189.5 | 28.9 |
| 1 −9 4 | 1.5396 | 60.04 | 2 | 127.8 | 0.5 | 53.2 | 2.2 |
| 1 8 −3 | 1.5383 | 60.10 | 2 | 118.9 | 0.4 | 50.6 | 2.0 |
| −1 4 6 | 1.5334 | 60.31 | 2 | 246.6 | 1.8 | 69.0 | 3.7 |
| 1 8 −5 | 1.5267 | 60.60 | 2 | 193.3 | 1.1 | 72.6 | 4.1 |
| 2 −1 7 | 1.5254 | 60.66 | 2 | 262.9 | 2.1 | 74.5 | 4.3 |
| 4 0 1 | 1.5249 | 60.68 | 2 | 128.8 | 0.5 | 48.4 | 1.8 |
| 1 3 −9 | 1.5248 | 60.69 | 2 | 234.3 | 1.6 | 65.7 | 3.4 |
| 1 −9 2 | 1.5212 | 60.85 | 2 | 191.9 | 1.1 | 72.4 | 4.1 |
| 3 −3 6 | 1.5141 | 61.16 | 2 | 127.2 | 0.5 | 49.2 | 1.9 |
| 0 9 −4 | 1.4997 | 61.81 | 2 | 167.9 | 0.8 | 54.9 | 2.3 |
| 3 0 5 | 1.4814 | 62.66 | 2 | 121.1 | 0.4 | 48.1 | 1.7 |
| −2 8 2 | 1.4214 | 65.63 | 2 | 186.2 | 0.9 | 51.9 | 1.9 |
| 2 4 −9 | 1.4153 | 65.95 | 2 | 144.9 | 0.5 | 56.7 | 2.2 |
| 2 6 −8 | 1.4137 | 66.03 | 2 | 164.4 | 0.7 | 45.6 | 1.4 |
| 4 −2 4 | 1.4063 | 66.42 | 2 | 217.4 | 1.2 | 63.6 | 2.8 |
| 4 −7 2 | 1.4020 | 66.65 | 2 | 169.0 | 0.7 | 66.1 | 3.0 |
| 4 3 −2 | 1.4016 | 66.68 | 2 | 160.5 | 0.6 | 63.3 | 2.7 |
| 4 3 −4 | 1.3938 | 67.10 | 2 | 135.1 | 0.4 | 55.4 | 2.1 |
| −2 6 5 | 1.3904 | 67.29 | 2 | 143.3 | 0.5 | 57.4 | 2.2 |
| 4 −7 0 | 1.3872 | 67.46 | 2 | 127.6 | 0.4 | 53.5 | 1.9 |
| 2 6 2 | 1.3666 | 68.62 | 2 | 569.4 | 7.5 | 172.8 | 19.5 |
| 2 −8 8 | 1.3561 | 69.22 | 2 | 566.7 | 7.3 | 172.8 | 19.2 |
| −4 2 6 | 1.3518 | 69.48 | 2 | 571.5 | 7.3 | 176.1 | 19.9 |

### Limits

As a test, six supercells were drawn from the harmonic phonons' own distribution of displacements, with zero-point motion. This is the rms force that the harmonic constants miss in them, as a share of the whole, at the first of 100, 300 and 600 K where it passes 40%. A large share need not shift an element's mean frequency much.

| T (K) | All atoms of S20 | Li | Fe | Br | Sn |
| --- | --- | --- | --- | --- | --- |
| 300 | 34% | 51% | 34% | 32% | 25% |
| 600 | 47% | 67% | 45% | 45% | 33% |

Texture, absorption, anomalous scattering and diffuse scattering are left out. The neutron pattern is the nuclei's alone, with no magnetic lines. With the force constants interpolated between the supercell's own wave vectors, S20 has imaginary modes down to 0.20i THz, which are left out of any sum that meets them. At q = (1/27, 2/27, −11/27) in the conventional cell's reciprocal axes, interpolation gives 0.20i THz, and a supercell that holds that wave vector gives 0.33 THz. So that mode is an artefact of the interpolation. In S20 47% of the rms force at 600 K isn't harmonic, so its values at that temperature and above are rough. For Li in S20 51% of the rms force isn't harmonic at 300 K, so that element's motion is rough from there. No separate long-range electric term is added to the phonons, so the splitting of longitudinal from transverse optical modes is missing at Γ and rough near it. Fluorescence from Fe would raise the background at this wavelength (copper Kα₁).

## Local structure and the atoms' vibrations of polymorph S20

The phonons here are calculated in the learned interatomic potential that was used for the structure search.

Total scattering and X-ray absorption fine structure see distances between atoms, blurred by vibration. Neighbours tend to move together, so the blur is less than their separate motions would give. For two atoms joined by the unit vector d, the mean square relative displacement is σ² = d·U₁·d + d·U₂·d − 2⟨(d·u₁)(d·u₂)⟩, where U is an atom's own mean square displacement and the last term is summed over all the phonons with their phases.

### Polymorph S20

The phonons are the learned potential's, from a supercell of 252 atoms and a mesh of 12×6×6 wave vectors. Distances are those of its static structure, with no thermal expansion.

#### Near contacts

Each row is a set of contacts that symmetry makes equal, in the first shell of its two elements. Two elements are listed if their shortest distance is within 1.25 times the larger of their nearest-neighbour distances. A shell ends at the widest gap in their distances that begins within 1.35 times the shortest. σ² is in Å². The last column is the share of the two atoms' separate motion at 300 K that their moving together removes.

| Pair | Length (Å) | In the primitive cell | σ² at 20 K | σ² at 100 K | σ² at 200 K | σ² at 300 K | σ² at 450 K | σ² at 600 K | Correlation |
| --- | --- | --- | --- | --- | --- | --- | --- | --- | --- |
| Li–Br | 2.657 | 2 | 0.0117 | 0.0136 | 0.0196 | 0.0270 | 0.0388 | 0.0510 | 53% |
| Li–Br | 2.661 | 2 | 0.0110 | 0.0128 | 0.0182 | 0.0249 | 0.0357 | 0.0468 | 52% |
| Li–Br | 2.664 | 2 | 0.0120 | 0.0141 | 0.0205 | 0.0283 | 0.0407 | 0.0534 | 52% |
| Li–Br | 2.664 | 2 | 0.0119 | 0.0140 | 0.0203 | 0.0280 | 0.0403 | 0.0530 | 50% |
| Li–Br | 2.665 | 2 | 0.0110 | 0.0129 | 0.0184 | 0.0252 | 0.0361 | 0.0473 | 52% |
| Li–Br | 2.667 | 2 | 0.0114 | 0.0133 | 0.0191 | 0.0261 | 0.0375 | 0.0492 | 54% |
| Li–Br | 2.669 | 2 | 0.0116 | 0.0135 | 0.0195 | 0.0268 | 0.0384 | 0.0504 | 54% |
| Li–Br | 2.669 | 2 | 0.0116 | 0.0135 | 0.0195 | 0.0268 | 0.0384 | 0.0504 | 52% |
| Li–Br | 2.669 | 2 | 0.0112 | 0.0132 | 0.0189 | 0.0260 | 0.0373 | 0.0489 | 52% |
| Li–Br | 2.669 | 2 | 0.0112 | 0.0131 | 0.0188 | 0.0258 | 0.0370 | 0.0485 | 52% |
| Li–Br | 2.670 | 2 | 0.0122 | 0.0144 | 0.0211 | 0.0292 | 0.0421 | 0.0553 | 50% |
| Li–Br | 2.678 | 2 | 0.0118 | 0.0139 | 0.0202 | 0.0279 | 0.0401 | 0.0526 | 52% |
| Li–Br | 2.691 | 2 | 0.0116 | 0.0139 | 0.0203 | 0.0280 | 0.0403 | 0.0529 | 48% |
| Li–Br | 2.698 | 2 | 0.0119 | 0.0144 | 0.0211 | 0.0292 | 0.0421 | 0.0553 | 49% |
| Li–Br | 2.700 | 2 | 0.0119 | 0.0144 | 0.0211 | 0.0292 | 0.0421 | 0.0554 | 48% |
| Li–Br | 2.700 | 2 | 0.0119 | 0.0143 | 0.0210 | 0.0291 | 0.0419 | 0.0551 | 46% |
| Li–Br | 2.702 | 2 | 0.0121 | 0.0146 | 0.0215 | 0.0297 | 0.0429 | 0.0564 | 46% |
| Li–Br | 2.703 | 2 | 0.0133 | 0.0163 | 0.0246 | 0.0344 | 0.0499 | 0.0658 | 45% |
| Li–Br | 2.705 | 2 | 0.0120 | 0.0146 | 0.0215 | 0.0298 | 0.0430 | 0.0565 | 45% |
| Li–Br | 2.706 | 2 | 0.0135 | 0.0165 | 0.0251 | 0.0351 | 0.0510 | 0.0672 | 45% |
| Li–Br | 2.706 | 2 | 0.0134 | 0.0165 | 0.0250 | 0.0351 | 0.0509 | 0.0671 | 45% |
| Li–Br | 2.707 | 2 | 0.0134 | 0.0165 | 0.0251 | 0.0351 | 0.0510 | 0.0672 | 45% |
| Li–Br | 2.710 | 2 | 0.0123 | 0.0150 | 0.0222 | 0.0309 | 0.0446 | 0.0587 | 47% |
| Li–Br | 2.716 | 2 | 0.0125 | 0.0153 | 0.0228 | 0.0317 | 0.0458 | 0.0603 | 45% |
| Fe–Br | 2.446 | 2 | 0.0024 | 0.0028 | 0.0040 | 0.0055 | 0.0080 | 0.0105 | 85% |
| Fe–Br | 2.447 | 2 | 0.0024 | 0.0028 | 0.0040 | 0.0055 | 0.0079 | 0.0104 | 84% |
| Fe–Br | 2.447 | 2 | 0.0024 | 0.0028 | 0.0040 | 0.0055 | 0.0080 | 0.0105 | 85% |
| Fe–Br | 2.447 | 2 | 0.0024 | 0.0028 | 0.0040 | 0.0055 | 0.0079 | 0.0104 | 84% |
| Fe–Br | 2.554 | 2 | 0.0030 | 0.0038 | 0.0061 | 0.0086 | 0.0126 | 0.0166 | 74% |
| Fe–Br | 2.555 | 2 | 0.0030 | 0.0038 | 0.0061 | 0.0086 | 0.0126 | 0.0166 | 75% |
| Fe–Br | 2.558 | 2 | 0.0030 | 0.0039 | 0.0062 | 0.0088 | 0.0128 | 0.0170 | 74% |
| Fe–Br | 2.559 | 2 | 0.0030 | 0.0039 | 0.0062 | 0.0088 | 0.0129 | 0.0171 | 75% |
| Fe–Br | 2.642 | 2 | 0.0035 | 0.0050 | 0.0084 | 0.0121 | 0.0178 | 0.0236 | 63% |
| Fe–Br | 2.645 | 2 | 0.0035 | 0.0051 | 0.0086 | 0.0124 | 0.0182 | 0.0241 | 63% |
| Fe–Br | 2.648 | 2 | 0.0035 | 0.0052 | 0.0087 | 0.0126 | 0.0185 | 0.0246 | 65% |
| Fe–Br | 2.654 | 2 | 0.0036 | 0.0053 | 0.0090 | 0.0129 | 0.0191 | 0.0253 | 64% |
| Sn–Br | 2.577 | 2 | 0.0017 | 0.0020 | 0.0029 | 0.0041 | 0.0059 | 0.0077 | 86% |
| Sn–Br | 2.579 | 2 | 0.0017 | 0.0020 | 0.0030 | 0.0041 | 0.0059 | 0.0078 | 86% |
| Sn–Br | 2.599 | 2 | 0.0018 | 0.0021 | 0.0032 | 0.0044 | 0.0064 | 0.0085 | 85% |
| Sn–Br | 2.603 | 2 | 0.0018 | 0.0022 | 0.0032 | 0.0045 | 0.0065 | 0.0086 | 85% |
| Sn–Br | 2.604 | 2 | 0.0018 | 0.0022 | 0.0033 | 0.0045 | 0.0066 | 0.0087 | 85% |
| Sn–Br | 2.604 | 2 | 0.0018 | 0.0022 | 0.0033 | 0.0045 | 0.0066 | 0.0087 | 85% |

Where a shell is narrow, a measurement sees its thermal σ² and the static variance of its lengths added together. By kind, and split at any gap of over 0.2 Å, these are:

| Pair | Contacts in the primitive cell | Mean length (Å) | Static variance (Å²) | Thermal σ² at 20 K (Å²) | At 300 K | Range of lengths (Å) | Range of σ² at 300 K |
| --- | --- | --- | --- | --- | --- | --- | --- |
| Li–Br | 48 | 2.685 | 0.0004 | 0.0120 | 0.0291 | 2.657 to 2.716 | 0.0249 to 0.0351 |
| Fe–Br | 24 | 2.550 | 0.0067 | 0.0030 | 0.0089 | 2.446 to 2.654 | 0.0055 to 0.0129 |
| Sn–Br | 12 | 2.594 | 0.0001 | 0.0018 | 0.0044 | 2.577 to 2.604 | 0.0041 to 0.0045 |

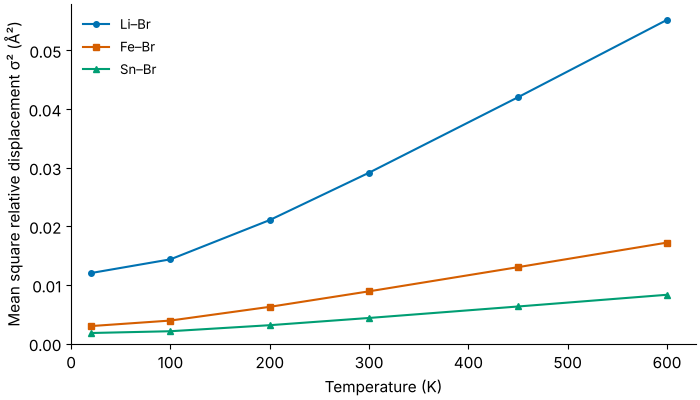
The mean σ² of each kind of near contact in S20. A stiff bond has a small value that rises slowly.

#### Pair distribution

Every pair within 13.5 Å adds a Gaussian of variance σ² at its distance. With ρᵢⱼ(r) the pairs of two elements per Å and per atom, each counted from both of its atoms, ρ the atoms per Å³ and w an element's weight, G(r) = Σ wᵢ·wⱼ·ρᵢⱼ(r)/(⟨w⟩²·r) − 4πr·ρ. Here ρ = 1/25.319. For X-rays w is taken as the atomic number, and for neutrons it is the natural element's scattering length in pymatgen's table. That length is negative for Li, whose pairs with the other elements give negative peaks. At 300 K, in 1/Å²:

| r (Å) | X-rays | neutrons |
| --- | --- | --- |
| 1.20 | −0.60 | −0.60 |
| 1.30 | −0.65 | −0.65 |
| 1.40 | −0.69 | −0.69 |
| 1.50 | −0.74 | −0.74 |
| 1.60 | −0.79 | −0.79 |
| 1.70 | −0.84 | −0.84 |
| 1.80 | −0.89 | −0.89 |
| 1.90 | −0.94 | −0.94 |
| 2.00 | −0.99 | −0.99 |
| 2.10 | −1.04 | −1.05 |
| 2.20 | −1.08 | −1.10 |
| 2.30 | −0.96 | −0.90 |
| 2.40 | −0.07 | 0.63 |
| 2.50 | 1.53 | 2.11 |
| 2.60 | 2.94 | 2.34 |
| 2.70 | 0.38 | −0.27 |
| 2.80 | −0.94 | −1.58 |
| 2.90 | −1.29 | −1.73 |
| 3.00 | −1.44 | −1.63 |
| 3.10 | −1.53 | −1.58 |
| 3.20 | −1.56 | −1.58 |
| 3.30 | −1.43 | −1.45 |
| 3.40 | −0.69 | −0.69 |
| 3.50 | 1.16 | 1.20 |
| 3.60 | 3.58 | 3.68 |
| 3.70 | 4.64 | 4.81 |
| 3.80 | 3.96 | 4.29 |
| 3.90 | 2.75 | 3.18 |
| 4.00 | 1.23 | 1.51 |
| 4.10 | −0.32 | −0.24 |
| 4.20 | −1.35 | −1.43 |
| 4.30 | −1.73 | −1.93 |
| 4.40 | −1.58 | −1.80 |
| 4.50 | −1.06 | −1.17 |
| 4.60 | −0.57 | −0.57 |
| 4.70 | −0.54 | −0.57 |
| 4.80 | −1.01 | −1.12 |
| 4.90 | −1.48 | −1.58 |
| 5.00 | −1.47 | −1.49 |
| 5.10 | −1.05 | −0.97 |
| 5.20 | −0.76 | −0.63 |
| 5.30 | −0.83 | −0.69 |
| 5.40 | −0.92 | −0.80 |
| 5.50 | −1.12 | −1.06 |
| 5.60 | −1.29 | −1.32 |
| 5.70 | −0.97 | −1.05 |
| 5.80 | −0.06 | −0.17 |
| 5.90 | 0.86 | 0.61 |
| 6.00 | 1.08 | 0.65 |
| 6.10 | 0.72 | 0.28 |
| 6.20 | 0.71 | 0.49 |
| 6.30 | 1.86 | 1.99 |
| 6.40 | 3.75 | 4.23 |
| 6.50 | 4.86 | 5.53 |
| 6.60 | 4.12 | 4.73 |
| 6.70 | 1.96 | 2.37 |
| 6.80 | −0.40 | −0.19 |
| 6.90 | −2.08 | −2.00 |
| 7.00 | −2.91 | −2.89 |
| 7.10 | −3.07 | −3.08 |
| 7.20 | −2.73 | −2.77 |
| 7.30 | −1.99 | −2.06 |
| 7.40 | −1.07 | −1.17 |
| 7.50 | −0.35 | −0.49 |
| 7.60 | −0.11 | −0.28 |
| 7.70 | −0.17 | −0.37 |
| 7.80 | −0.11 | −0.37 |
| 7.90 | 0.16 | −0.17 |
| 8.00 | 0.39 | 0.05 |

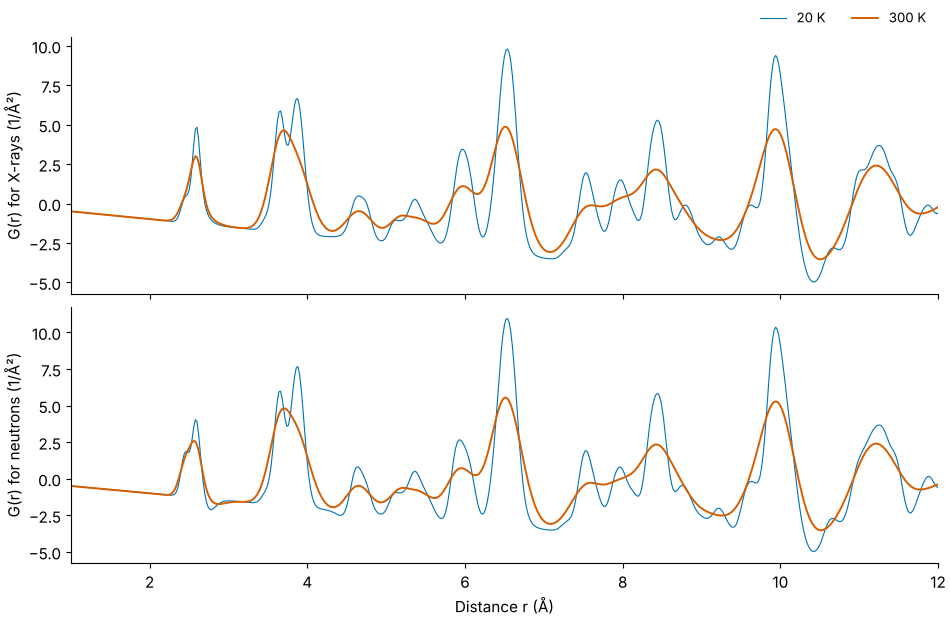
The reduced pair distribution function of S20 at 20 and 300 K, weighted for X-rays and for neutrons. The peaks' widths come from harmonic vibration alone, with no instrument's blur.

#### Kinetic energies and isotopes

An atom's kinetic energy K is half of its share of every mode's energy, and its mean force constant is its mass times its mean square angular frequency. K exceeds the classical 3kT/2 by an amount that, when hot, goes as the force constant over the mass, so among one element's sites the stiffest draws the heavy isotopes most. Modes too soft to count elsewhere are given their classical energy here. For a nominal isotope one unit heavier than the element's mean mass m, whether or not it has one, ln β = (K/kT − 3/2)/(m + 1), to first order in the mass. For the first site below at 300 K that is (43.350/25.852 − 1.5)/(6.94 + 1) = 22.27×10⁻³. Between two phases at equilibrium the difference of their 1000 ln β is the vibrational part of the fractionation, per thousand. In the heaviest elements the nucleus's size matters more.

| Element | Atoms | Nearest neighbour (Å) | K at 20 K (meV) | K at 300 K | K at 600 K | Force constant (N/m) | 1000 ln β at 300 K | At 600 K |
| --- | --- | --- | --- | --- | --- | --- | --- | --- |
| Li | 2 | 2.661 | 22.844 | 43.350 | 79.888 | 26 | 22.27 | 5.68 |
| Li | 2 | 2.669 | 21.849 | 42.990 | 79.701 | 24 | 20.52 | 5.23 |
| Li | 2 | 2.657 | 22.746 | 43.313 | 79.868 | 26 | 22.09 | 5.63 |
| Li | 2 | 2.667 | 21.872 | 42.997 | 79.705 | 24 | 20.55 | 5.23 |
| Fe | 2 | 2.447 | 15.896 | 41.333 | 78.853 | 115 | 1.74 | 0.44 |
| Fe | 2 | 2.446 | 15.913 | 41.339 | 78.856 | 116 | 1.74 | 0.44 |
| Br | 2 | 2.599 | 10.531 | 39.924 | 78.134 | 73 | 0.55 | 0.14 |
| Br | 2 | 2.559 | 10.566 | 39.865 | 78.103 | 69 | 0.52 | 0.13 |
| Br | 2 | 2.447 | 9.916 | 39.825 | 78.084 | 67 | 0.50 | 0.13 |
| Br | 2 | 2.579 | 10.604 | 39.952 | 78.148 | 75 | 0.56 | 0.14 |
| Br | 2 | 2.604 | 10.398 | 39.895 | 78.119 | 72 | 0.53 | 0.13 |
| Br | 2 | 2.447 | 9.913 | 39.826 | 78.085 | 67 | 0.50 | 0.13 |
| Br | 2 | 2.554 | 10.740 | 39.902 | 78.122 | 72 | 0.54 | 0.14 |
| Br | 2 | 2.603 | 10.452 | 39.904 | 78.124 | 72 | 0.54 | 0.14 |
| Br | 2 | 2.555 | 10.656 | 39.885 | 78.114 | 71 | 0.53 | 0.13 |
| Br | 2 | 2.446 | 9.900 | 39.825 | 78.084 | 67 | 0.50 | 0.13 |
| Br | 2 | 2.577 | 10.704 | 39.973 | 78.159 | 77 | 0.57 | 0.14 |
| Br | 2 | 2.604 | 10.447 | 39.903 | 78.123 | 72 | 0.54 | 0.14 |
| Br | 2 | 2.447 | 9.954 | 39.832 | 78.088 | 68 | 0.50 | 0.13 |
| Br | 2 | 2.558 | 10.655 | 39.885 | 78.113 | 71 | 0.53 | 0.13 |
| Sn | 2 | 2.577 | 14.204 | 40.973 | 78.670 | 211 | 0.71 | 0.18 |

### Limits

As a test, six supercells were drawn from the harmonic phonons' own distribution of displacements, with zero-point motion. This is the rms force that the harmonic constants miss in them, as a share of the whole, at the first of 100, 300 and 600 K where it passes 40%. A large share need not shift an element's mean frequency much.

| T (K) | All atoms of S20 | Li | Fe | Br | Sn |
| --- | --- | --- | --- | --- | --- |
| 300 | 34% | 51% | 34% | 32% | 25% |
| 600 | 47% | 67% | 45% | 45% | 33% |

The motion is harmonic, so the peaks are symmetric. These values have no error bar of their own. With the force constants interpolated between the supercell's own wave vectors, S20 has imaginary modes down to 0.20i THz, which are left out of any sum that meets them. At q = (1/27, 2/27, −11/27) in the conventional cell's reciprocal axes, interpolation gives 0.20i THz, and a supercell that holds that wave vector gives 0.33 THz. So that mode is an artefact of the interpolation. The potential has no spins, so magnetic order, its heat capacity and its coupling to the lattice are left out. In S20 47% of the rms force at 600 K isn't harmonic, so its values at that temperature and above are rough. For Li in S20 51% of the rms force isn't harmonic at 300 K, so that element's motion is rough from there. No separate long-range electric term is added to the phonons, so the splitting of longitudinal from transverse optical modes is missing at Γ and rough near it.

## Optical properties of Li4Fe2SnBr14 in polymorph S20

It is one ordered structure, in space group P-1.

#### Set-up

The cell has 42 atoms, and these vectors in Å, which fix the axes x, y and z and all fractional coordinates: a₁ = (6.5210, -0.0064, 0.0010); a₂ = (-1.0723, 13.7026, 0.0403); a₃ = (-3.2503, -5.5311, 12.1508). The ground state is that of r²SCAN+rVV10 in VASP, at 600 eV on a 4×2×2 mesh, with 312 valence electrons. A Hubbard U − J of 2.2 eV on the d shell of Fe is added, as calculated in VASP for this composition, chosen within the range tried to match HSE06's moment, and the structure is kept as it was relaxed, without a U and with the relaxation's own spins. The spins are in the lowest collinear order that was found for a cell of 42 atoms, with opposed sublattices.

```
       N       E                     dE             d eps       ncg     rms          rms(c)
DAV:   1     0.386795515439E+04    0.38680E+04   -0.14574E+05 18705   0.459E+03
DAV:   2     0.352503871080E+03   -0.35155E+04   -0.33491E+04 18360   0.141E+03
DAV:   3    -0.455432209656E+03   -0.80794E+03   -0.77267E+03 18720   0.448E+02
DAV:   4    -0.619311234064E+03   -0.16388E+03   -0.16036E+03 18720   0.230E+02
DAV:   5    -0.649540761843E+03   -0.30230E+02   -0.29884E+02 18720   0.111E+02
DAV:   6    -0.655320932850E+03   -0.57802E+01   -0.57161E+01 18720   0.504E+01    0.557E+01
DAV:   7    -0.550544489326E+03    0.10478E+03   -0.25450E+02 16785   0.184E+02    0.216E+01
DAV:   8    -0.551463701789E+03   -0.91921E+00   -0.27902E+01 18720   0.550E+01    0.187E+01
DAV:   9    -0.551081656887E+03    0.38204E+00   -0.49996E+00 18465   0.152E+01    0.162E+01
DAV:  10    -0.550697399482E+03    0.38426E+00   -0.97768E+00 16365   0.467E+01    0.488E+00
DAV:  11    -0.550748741039E+03   -0.51342E-01   -0.14372E+00 17850   0.194E+01    0.310E+00
DAV:  12    -0.550746309089E+03    0.24320E-02   -0.20705E-01 18510   0.456E+00    0.257E+00
DAV:  13    -0.550727388727E+03    0.18920E-01   -0.67594E-02 18675   0.372E+00    0.129E+00
DAV:  14    -0.550735499318E+03   -0.81106E-02   -0.35222E-02 17910   0.216E+00    0.547E-01
DAV:  15    -0.550735885037E+03   -0.38572E-03   -0.90258E-03 17460   0.171E+00    0.364E-01
DAV:  16    -0.550736124395E+03   -0.23936E-03   -0.31707E-03 18360   0.556E-01    0.124E-01
DAV:  17    -0.550736129385E+03   -0.49904E-05   -0.37779E-04 18285   0.163E-01    0.131E-01
DAV:  18    -0.550736194708E+03   -0.65323E-04   -0.22863E-04 16170   0.118E-01    0.323E-02
DAV:  19    -0.550736209741E+03   -0.15033E-04   -0.14149E-05  8085   0.540E-02    0.219E-02
DAV:  20    -0.550736210388E+03   -0.64669E-06   -0.97904E-06  7920   0.551E-02
   1 F= -.55073621E+03 E0= -.55073621E+03  d E =-.204388E-18  mag=     0.0000
```

Its density was then held while many empty bands were found on other meshes. ε₂ is the sum of the squared dipoles of all the vertical transitions at each energy, broadened by Gaussians of 0.1 eV, since tetrahedra need too much memory in so large a cell. This treats electrons and holes as independent, so it has no excitons, no local fields and no transitions that need a phonon. These are the optical run's main settings.

```
ENCUT = 600
NBANDS = 459
ISMEAR = 0
SIGMA = 0.1
ISPIN = 2
LDAU = True
LDAUL = -1 2 -1 -1
LDAUU = 0.0 2.2 0.0 0.0
METAGGA = R2SCAN
LUSE_VDW = True
BPARAM = 11.95
CPARAM = 0.0093
ICHARG = 11
LOPTICS = True
OMEGAMAX = 120
NEDOS = 12001
CSHIFT = 1e-06
```

#### Convergence

On the 3×1×2 mesh VASP's real part begins with the static tensor:

```
  frequency dependent      REAL DIELECTRIC FUNCTION (independent particle, no local field effects) density-density
     E(ev)        X           Y           Z
    0.000000    4.765865    4.499546    4.596798
```

On the 4×2×2 mesh VASP's real part begins with the static tensor:

```
  frequency dependent      REAL DIELECTRIC FUNCTION (independent particle, no local field effects) density-density
     E(ev)        X           Y           Z
    0.000000    4.729801    4.470104    4.593877
```

| Mesh | Distinct points | Bands | Complete to (eV) | Least direct gap (eV) | ε₁(0) along x | Along y | Along z | Mean |
| --- | --- | --- | --- | --- | --- | --- | --- | --- |
| 3×1×2 | 4 | 480 | 25.07 | 1.923 | 4.765 | 4.499 | 4.596 | 4.620 |
| 4×2×2 | 12 | 480 | 25.03 | 1.863 | 4.729 | 4.469 | 4.593 | 4.597 |

A run is complete up to its top band's lowest level, measured from the valence top. VASP rounds the number of bands up to suit its processors, so two meshes can have unlike numbers. The finer mesh is the one used from here on. As a check, the static limit was also summed directly from the dipoles at the mesh's points, as ε = 1 + (8π e²/V) Σ w r²/ΔE, where r² is the squared dipole as a mean over x, y and z, with e² = 14.400 eV Å, V = 1087.15 Å³ and w each point's weight with its spins. That gives 4.597, against 4.598 from VASP. Up to 23 eV, where both runs are complete, this sum is 4.590 on the coarser mesh and 4.567 on the finer. The table shows how this sum and the oscillator strengths build up with the transitions' energy.

| Up to (eV) | ε₁(0) so far | Electrons' worth of strength |
| --- | --- | --- |
| 2 | 1.015 | 0.05 |
| 3 | 1.637 | 3.19 |
| 4 | 2.033 | 6.89 |
| 5 | 2.174 | 9.15 |
| 6 | 2.344 | 13.34 |
| 7 | 2.563 | 20.76 |
| 8 | 2.907 | 35.96 |
| 9 | 3.227 | 54.27 |
| 10 | 3.611 | 81.64 |
| 12 | 4.126 | 129.62 |
| 14 | 4.340 | 157.48 |
| 16 | 4.440 | 175.06 |
| 18 | 4.496 | 187.80 |
| 20 | 4.533 | 198.08 |
| 22 | 4.558 | 206.77 |
| 24 | 4.573 | 213.07 |
| 26 | 4.582 | 217.57 |
| 28 | 4.587 | 220.25 |
| 30 | 4.589 | 221.24 |
| all | 4.597 | 238.27 |

A complete set of bands would give about the cell's 312 electrons, so 74 are missing, all in transitions above 25.03 eV. One electron's strength at the energy ΔE adds (4π e² ħ²/mV)/ΔE² = 1.27 eV²/ΔE² to the static permittivity. So the permittivity here is too low, by at most 74 × 1.27/25.03² = 0.15, and by less as far as those transitions lie higher.

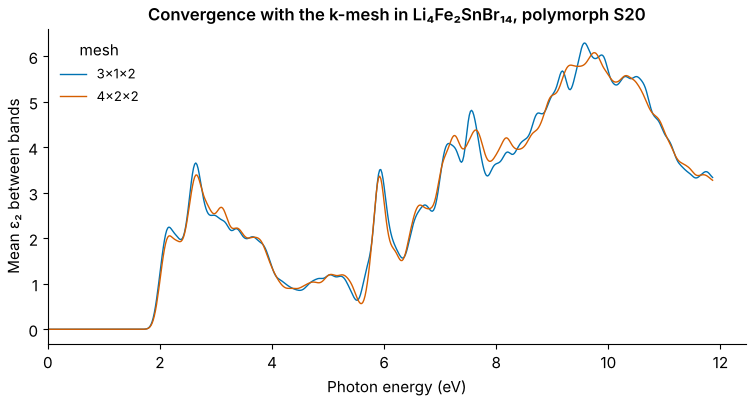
The mean ε₂ of transitions between bands on each k-mesh, as calculated, with no shift and no further smoothing.

#### The gap

The band edges were sought on the finer mesh and in a further run at the held density, at Γ and at the points where the band edges lay without a U. These are VASP's levels in eV round the gap, where the edges and the least direct gap lie. The two spins have the same levels, so either stands for both.

```
 spin component 1
 k-point     1 :       0.0000    0.5000    0.0000
  band No.  band energies     occupation
    155      -0.0781      1.00000
    156       0.0304      1.00000
    157       1.8929      0.00000
    158       1.9247      0.00000
 spin component 1
 k-point     2 :       0.0000    0.0000    0.0000
  band No.  band energies     occupation
    155      -0.0643      1.00000
    156      -0.0506      1.00000
    157       1.8910      0.00000
    158       1.9317      0.00000
```

So r²SCAN+rVV10+U has the valence top at (0, 0.5, 0) and the conduction bottom at Γ, and its gap is 1.8910 − 0.0304 = 1.861 eV. The least direct gap is 1.863 eV, at (0, 0.5, 0).

A semilocal functional tends to make gaps too narrow, so the levels were calculated again in the hybrid HSE06, with no U. A gap needs fewer k-points than a spectrum does. It was run at 500 eV on a 2×1×1 mesh, with the points where the band edges lay without a U added at no weight where the mesh lacks them. r²SCAN+U was run first with the same settings and no rVV10, to give the starting orbitals and a gap to compare with.

```
 spin component 1
 k-point     3 :       0.0000    0.5000    0.0000
  band No.  band energies     occupation
    155      -0.0742      1.00000
    156       0.0368      1.00000
    157       1.9218      0.00000
    158       1.9362      0.00000
 spin component 1
 k-point     2 :       0.5000    0.0000    0.0000
  band No.  band energies     occupation
    155      -0.0721      1.00000
    156      -0.0413      1.00000
    157       1.9132      0.00000
    158       1.9177      0.00000
```

Its gap is 1.9132 − 0.0368 = 1.876 eV, and its least direct gap among these few points 1.885 eV. The hybrid then took these settings and cycles.

```
ENCUT = 500
NBANDS = 180
ISPIN = 2
GGA = PE
LHFCALC = True
HFSCREEN = 0.20787
PRECFOCK = Fast
```

```
       N       E                     dE             d eps       ncg     rms          rms(c)
DAV:   1    -0.197014527439E+03   -0.19701E+03   -0.51380E+00  3120   0.182E+01    0.195E+00
DAV:   2    -0.197058949518E+03   -0.44422E-01   -0.45328E-01  4080   0.604E+00    0.155E+00
DAV:   3    -0.197054544448E+03    0.44051E-02   -0.28222E-02  4080   0.203E+00    0.111E+00
DAV:   4    -0.197049923096E+03    0.46214E-02   -0.77438E-03  3280   0.593E-01    0.785E-01
DAV:   5    -0.197048370124E+03    0.15530E-02   -0.37695E-03  2220   0.603E-01    0.576E-01
DAV:   6    -0.197048564221E+03   -0.19410E-03   -0.64228E-03  2580   0.431E-01    0.414E-01
DAV:   7    -0.197048692596E+03   -0.12838E-03   -0.62811E-04  1400   0.416E-01
   1 F= -.19704869E+03 E0= -.19704869E+03  d E =-.117523E-22  mag=    -0.0000
```

These are its levels at every point that was run, in spin 1.

```
 spin component 1
 k-point     1 :       0.0000    0.0000    0.0000
  band No.  band energies     occupation
    155      -0.5040      1.00000
    156      -0.4678      1.00000
    157       2.1522      0.00000
    158       2.1951      0.00000
 k-point     2 :       0.5000    0.0000    0.0000
  band No.  band energies     occupation
    155      -0.5104      1.00000
    156      -0.4844      1.00000
    157       2.1522      0.00000
    158       2.1561      0.00000
 k-point     3 :       0.0000    0.5000    0.0000
  band No.  band energies     occupation
    155      -0.5098      1.00000
    156      -0.4053      1.00000
    157       2.1539      0.00000
    158       2.1941      0.00000
```

The valence top lies at (0, 0.5, 0) and the conduction bottom at Γ, so the gap is 2.1522 − (-0.4053) = 2.558 eV. Among these points the least direct gap is 2.559 eV, at (0, 0.5, 0). At the same settings the hybrid thus changes the gap by +0.681 eV. Those settings, with no rVV10, a lower cutoff and fewer points, take the gap from r²SCAN+rVV10+U's 1.861 to 1.876 eV, which no error bar here covers. Against the gap of the spectrum's own bands, HSE06's lies 2.5575 − 1.8606 = 0.6969 eV higher. Moving all their empty levels up by that puts their least direct gap at 1.863 + 0.697 = 2.56 eV.

For an error bar both were run again on a 1×1×1 mesh. First r²SCAN+U, then HSE06:

```
 spin component 1
 k-point     2 :       0.0000    0.5000    0.0000
  band No.  band energies     occupation
    155      -0.0844      1.00000
    156       0.0319      0.99984
    157       1.9208      0.00000
    158       1.9473      0.00000
 spin component 1
 k-point     1 :       0.0000    0.0000    0.0000
  band No.  band energies     occupation
    155      -0.0645      1.00000
    156      -0.0520      1.00000
    157       1.9205      0.00000
    158       1.9542      0.00000
```

```
 spin component 1
 k-point     2 :       0.0000    0.5000    0.0000
  band No.  band energies     occupation
    155      -0.5920      1.00000
    156      -0.4803      1.00000
    157       2.1990      0.00000
    158       2.2141      0.00000
 spin component 1
 k-point     1 :       0.0000    0.0000    0.0000
  band No.  band energies     occupation
    155      -0.5229      1.00000
    156      -0.4838      1.00000
    157       2.1990      0.00000
    158       2.2221      0.00000
```

Here the gaps are 1.9205 − 0.0319 = 1.889 eV and 2.1990 − (-0.4803) = 2.679 eV, so the hybrid's change is +0.791 eV. HSE06's gaps on the two meshes differ by |2.5575 − 2.6793| = 0.1218 eV.

Heavy atoms' orbitals make up part of the band edges, so r²SCAN+U was also run with spinors and spin–orbit coupling, self-consistently on a 2×1×1 mesh with the points where the band edges lay without a U added, and with the spins along z. These are the edges without the coupling, and then with it, where each level holds one electron.

```
 spin component 1
 k-point     3 :       0.0000    0.5000    0.0000
  band No.  band energies     occupation
    155      -0.0742      1.00000
    156       0.0369      0.99956
    157       1.9219      0.00000
    158       1.9362      0.00000
 spin component 1
 k-point     2 :       0.5000    0.0000    0.0000
  band No.  band energies     occupation
    155      -0.0720      1.00000
    156      -0.0411      1.00000
    157       1.9133      0.00000
    158       1.9178      0.00000
```

```
 k-point     3 :       0.0000    0.5000    0.0000
  band No.  band energies     occupation
    309       0.0190      1.00000
    310       0.0191      1.00000
    311       0.0987      1.00000
    312       0.0988      1.00000
    313       1.9251      0.00000
    314       1.9253      0.00000
    315       1.9408      0.00000
    316       1.9412      0.00000
 k-point     2 :       0.5000    0.0000    0.0000
  band No.  band energies     occupation
    309      -0.0038      1.00000
    310      -0.0037      1.00000
    311       0.0333      1.00000
    312       0.0335      1.00000
    313       1.9178      0.00000
    314       1.9180      0.00000
    315       1.9235      0.00000
    316       1.9239      0.00000
```

The gap goes from 1.9133 − 0.0369 = 1.876 eV to 1.9178 − 0.0988 = 1.819 eV, a change of -0.057 eV. Added to HSE06's gap, that gives 2.50 eV. The spectrum below leaves the coupling out.

#### Which transitions are allowed

A transition's oscillator strength along an axis is f = ΔE |r|² / (ħ²/2m), with r the dipole between its two states, read from VASP's file WAVEDER. It is added up over degenerate levels, for one spin. ħ²/2m is 3.810 eV Å². Here and below, physical constants are CODATA's. V1 is the highest filled band and C1 the lowest empty one. Here a transition counts as allowed if f reaches 0.05 along some axis, as forbidden if it stays under 0.001, and as weak in between. These are the lowest at the points of the further run, among those from at most the 11 highest filled bands to at most the 7 lowest empty ones, with r²SCAN+rVV10+U's own energies.

At (0, 0.5, 0):

| ΔE (eV) | From | To | r² along x, y, z (Å²) | f along x | f along y | f along z | Kind |
| --- | --- | --- | --- | --- | --- | --- | --- |
| 1.863 | V1 (Br p 92%) | C1 (Fe d 93%) | 0.0022, 0.0008, 0.0011 | 0.0011 | 0.0004 | 0.0005 | weak |
| 1.894 | V1 (Br p 92%) | C2 (Fe d 90%) | 0.0004, 0.0055, 0.0394 | 0.0002 | 0.0027 | 0.0196 | weak |
| 1.908 | V1 (Br p 92%) | C3 (Fe d 91%) | 0.0001, 0.0621, 0.0177 | 0.0001 | 0.0311 | 0.0089 | weak |
| 1.971 | V2 (Br p 98%) | C1 (Fe d 93%) | 0.0182, 0.0095, 0.0031 | 0.0094 | 0.0049 | 0.0016 | weak |
| 1.992 | V1 (Br p 92%) | C4 (Fe d 86% and Br p 13%) | 0.0004, 0.0004, 0.0002 | 0.0002 | 0.0002 | 0.0001 | forbidden |
| 1.998 | V3 (Br p 93%) | C1 (Fe d 93%) | 0.3269, 0.0043, 0.0020 | 0.1714 | 0.0023 | 0.0010 | allowed |
| 2.003 | V2 (Br p 98%) | C2 (Fe d 90%) | 0.0015, 0.0000, 0.0040 | 0.0008 | 0.0000 | 0.0021 | weak |
| 2.016 | V2 (Br p 98%) | C3 (Fe d 91%) | 0.0007, 0.0050, 0.0006 | 0.0004 | 0.0026 | 0.0003 | weak |
| 2.029 | V3 (Br p 93%) | C2 (Fe d 90%) | 0.0000, 0.0000, 0.0006 | 0.0000 | 0.0000 | 0.0003 | forbidden |
| 2.043 | V1 (Br p 92%) | C5 (Fe d 92%) | 0.0310, 0.0065, 0.0004 | 0.0166 | 0.0035 | 0.0002 | weak |
| 2.043 | V3 (Br p 93%) | C3 (Fe d 91%) | 0.0003, 0.0003, 0.0010 | 0.0001 | 0.0001 | 0.0005 | forbidden |

At Γ:

| ΔE (eV) | From | To | r² along x, y, z (Å²) | f along x | f along y | f along z | Kind |
| --- | --- | --- | --- | --- | --- | --- | --- |
| 1.942 | V1 (Br p 98%) | C1 (Fe d 93%) | 0.1088, 0.0371, 0.0037 | 0.0554 | 0.0189 | 0.0019 | allowed |
| 1.955 | V2 (Br p 90%) | C1 (Fe d 93%) | 0.0012, 0.0000, 0.0094 | 0.0006 | 0.0000 | 0.0048 | weak |
| 1.982 | V1 (Br p 98%) | C2 (Fe d 90%) | 0.0002, 0.0035, 0.0008 | 0.0001 | 0.0018 | 0.0004 | weak |
| 1.989 | V1 (Br p 98%) | C3 (Fe d 91%) | 0.0030, 0.0048, 0.0015 | 0.0015 | 0.0025 | 0.0008 | weak |
| 1.996 | V2 (Br p 90%) | C2 (Fe d 90%) | 0.0000, 0.0010, 0.0009 | 0.0000 | 0.0005 | 0.0005 | forbidden |
| 2.003 | V2 (Br p 90%) | C3 (Fe d 91%) | 0.0014, 0.0147, 0.0040 | 0.0008 | 0.0077 | 0.0021 | weak |
| 2.025 | V3 (Br p 91%) | C1 (Fe d 93%) | 0.0326, 0.0133, 0.0050 | 0.0173 | 0.0071 | 0.0027 | weak |
| 2.027 | V4 (Br p 95%) | C1 (Fe d 93%) | 0.1533, 0.0550, 0.0021 | 0.0816 | 0.0293 | 0.0011 | allowed |
| 2.048 | V5 (Br p 97%) | C1 (Fe d 93%) | 0.0556, 0.0055, 0.0482 | 0.0299 | 0.0030 | 0.0259 | weak |
| 2.059 | V6 (Br p 95%) | C1 (Fe d 93%) | 0.0123, 0.0083, 0.0601 | 0.0067 | 0.0045 | 0.0324 | weak |

The lowest transition, at (0, 0.5, 0), goes from Br p 92% to Fe d 93%. It is weak, with f = 0.001 along x. The lowest allowed one at the points listed lies 0.079 eV higher, at Γ.

#### The spectrum

These are rows of VASP's imaginary part, every 0.1 eV and then every 0.5, on the 4×2×2 mesh, from just under the gap, before any shift.

```
  frequency dependent IMAGINARY DIELECTRIC FUNCTION (independent particle, no local field effects) density-density
     E(ev)      X         Y         Z
    1.600000    0.000003    0.000003    0.000004
    1.700000    0.000659    0.000547    0.000690
    1.800000    0.036612    0.020126    0.023802
    1.900000    0.461003    0.192502    0.208031
    2.000000    1.661856    0.740591    0.764035
    2.100000    2.519327    1.497211    1.654000
    2.200000    2.266738    1.808732    2.070486
    2.300000    1.830737    1.859373    2.134405
    2.400000    1.902924    1.857288    2.154817
    2.500000    2.652237    2.438319    2.490075
    2.600000    3.632630    3.028400    3.145991
    2.700000    3.634128    2.865829    3.309552
    2.800000    3.103549    2.574133    2.924138
    2.900000    2.919611    2.267289    2.684615
    3.000000    3.140254    1.977965    2.539520
    3.100000    3.647508    2.009787    2.401749
    3.200000    3.049665    2.052142    2.221037
    3.300000    2.294124    2.016441    2.314948
    3.400000    2.194208    1.994318    2.432988
    3.500000    2.092748    1.964195    2.184204
    3.600000    2.201318    1.847661    1.998895
    3.700000    2.214536    1.775523    2.072500
    3.800000    2.129563    1.780807    1.918238
    3.900000    1.941170    1.608996    1.475692
    4.000000    1.506243    1.304072    1.257686
    4.100000    1.089740    1.085390    1.134649
    4.200000    0.847716    0.966687    1.004085
    4.300000    0.729699    1.057294    0.911087
    4.400000    0.648300    1.115578    0.918781
    4.500000    0.651034    1.170214    0.927204
    4.600000    0.756824    1.161965    1.026018
    4.700000    0.904872    1.119678    1.065995
    4.800000    0.980018    1.022107    1.073146
    4.900000    1.063276    1.029382    1.069606
    5.000000    1.098948    1.282928    1.155926
    5.100000    1.087147    1.329775    1.193172
    5.200000    1.191876    1.326921    1.071604
    5.300000    1.319762    1.247273    0.973245
    5.400000    1.231615    1.004817    0.841176
    5.500000    0.937514    0.743523    0.550521
    5.600000    0.717337    0.604185    0.373825
    5.700000    1.273046    1.021216    0.723318
    5.800000    2.074553    2.008555    2.400580
    5.900000    2.439744    3.129398    4.387159
    6.000000    2.364999    3.061503    3.014984
    6.100000    2.360901    2.092971    1.479439
    6.200000    2.184343    1.369426    1.550920
    6.300000    1.688873    1.236996    1.590840
    6.400000    1.841531    1.616091    1.877413
    6.500000    2.453345    2.150302    2.384324
    6.600000    2.905488    2.490734    2.671087
    6.700000    2.697968    2.487948    2.923122
    6.800000    2.619090    2.371759    2.972460
    6.900000    2.725853    2.636456    3.029626
    7.000000    3.289467    3.431474    3.490163
    7.100000    3.912641    3.710910    3.954055
    7.200000    4.514490    3.698042    4.301502
    7.300000    4.487633    3.683149    4.408613
    7.400000    3.947164    3.752682    4.265109
    7.500000    4.368404    3.771423    4.258312
    7.600000    4.943465    3.711949    4.419189
    7.700000    4.812732    3.615739    4.367491
    7.800000    4.168064    3.530473    3.876931
    7.900000    3.812980    3.410016    3.836318
    8.000000    3.885971    3.606735    4.025270
    8.100000    4.156782    3.962835    4.126492
    8.200000    4.295776    4.067546    4.193329
    8.300000    3.828514    4.065344    4.154847
    8.400000    3.690485    4.180588    4.021542
    8.500000    3.800268    4.357310    3.924676
    8.600000    4.079675    4.632669    3.954821
    8.700000    4.400026    4.682325    4.025948
    8.800000    4.420589    4.802028    4.409880
    8.900000    4.551460    5.208237    4.921345
    9.000000    4.852762    5.634157    4.991133
    9.100000    5.097588    5.633684    5.039040
    9.200000    5.387544    5.668069    5.703223
    9.300000    5.609161    5.714577    6.086409
    9.400000    5.615355    5.738582    5.980050
    9.500000    5.684445    5.698403    5.969718
    9.600000    5.957610    5.632188    5.997538
    9.700000    6.245919    5.869715    6.006109
    9.800000    6.116136    6.008276    5.934234
    9.900000    5.841097    5.826612    5.735754
   10.000000    5.557795    5.800601    5.437623
   10.100000    5.360292    5.716913    5.259697
   10.200000    5.344707    5.604308    5.445172
   10.300000    5.426362    5.626795    5.664506
   10.400000    5.380344    5.758529    5.472138
   10.500000    5.296437    5.838704    5.156628
   10.600000    5.209456    5.507576    4.940847
   10.700000    5.054835    5.007966    4.753323
   10.800000    4.781469    4.728358    4.687801
   10.900000    4.689741    4.596307    4.579270
   11.000000    4.417526    4.309198    4.335468
   11.100000    4.097100    4.154521    3.989230
   11.200000    3.760832    4.028365    3.642819
   11.300000    3.628344    3.876877    3.461261
   11.400000    3.548989    3.717427    3.502585
   11.500000    3.465086    3.480524    3.484236
   11.600000    3.382680    3.334151    3.418473
   11.700000    3.434493    3.327014    3.434817
   11.800000    3.457417    3.262679    3.298402
   12.000000    3.159880    3.347059    3.186352
   12.500000    2.455669    2.386256    2.582253
   13.000000    2.119470    2.055647    2.037973
   13.500000    1.739413    1.728808    1.828552
   14.000000    1.482463    1.535521    1.433160
   14.500000    1.286136    1.397399    1.296051
   15.000000    1.112567    1.137235    1.157196
   15.500000    1.012901    1.085177    1.009248
   16.000000    0.912723    0.969574    0.989048
   16.500000    0.911716    0.843429    0.864797
   17.000000    0.692762    0.678538    0.701514
   17.500000    0.658462    0.626493    0.614307
   18.000000    0.640578    0.651465    0.635526
   18.500000    0.560087    0.584768    0.556308
   19.000000    0.513373    0.558650    0.533638
   19.500000    0.481662    0.539143    0.538944
   20.000000    0.466552    0.492542    0.460402
   20.500000    0.430583    0.467105    0.430789
   21.000000    0.408315    0.427188    0.409882
   21.500000    0.389905    0.386121    0.412022
   22.000000    0.343473    0.365996    0.354259
   22.500000    0.309243    0.331622    0.313842
   23.000000    0.282982    0.270524    0.266390
   23.500000    0.231726    0.220101    0.230966
   24.000000    0.212898    0.211067    0.203119
```

Every transition under 30 eV was moved up by the 0.697 eV that brings the gap to HSE06's, with its dipole kept, and ε₁ was found again. That takes the mean static permittivity from 4.60 to 4.20, with principal values from 4.06 to 4.31.

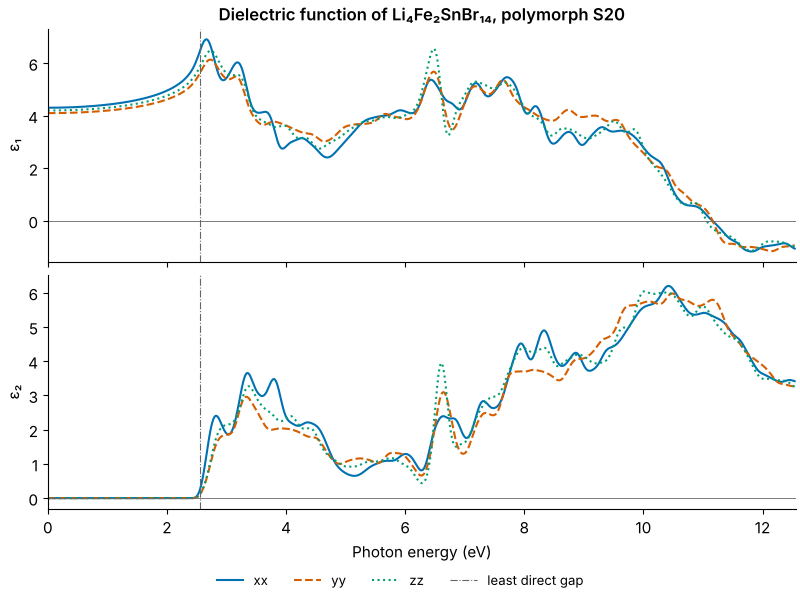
The real (top) and imaginary (bottom) diagonal parts of the dielectric tensor from independent transitions in r²SCAN+rVV10+U, moved up by 0.70 eV to HSE06's gap, smoothed by 0.05 eV.

The table gives the tensor that results, in the axes above, each value as a mean over 0.02 eV. The complex index is n + ik = √ε, the absorption coefficient is α = 4πk/λ, and the reflectance face on is |(√ε − 1)/(√ε + 1)|². In the table n, k and α are those of the mean of the tensor's diagonal, and R is the mean over its three principal polarisations.

| Energy (eV) | ε₁ xx | ε₁ yy | ε₁ zz | ε₁ xy | ε₁ xz | ε₁ yz | ε₂ xx | ε₂ yy | ε₂ zz | ε₂ xy | ε₂ xz | ε₂ yz | n | k | α (1/µm) | R (%) |
| --- | --- | --- | --- | --- | --- | --- | --- | --- | --- | --- | --- | --- | --- | --- | --- | --- |
| 0.0 | 4.30 | 4.10 | 4.20 | 0.05 | 0.03 | -0.06 | 0.00 | 0.00 | 0.00 | 0.00 | 0.00 | 0.00 | 2.049 | 0.000 | 0.00 | 11.8 |
| 0.5 | 4.33 | 4.12 | 4.22 | 0.05 | 0.03 | -0.06 | 0.00 | 0.00 | 0.00 | 0.00 | 0.00 | 0.00 | 2.055 | 0.000 | 0.00 | 11.9 |
| 1.0 | 4.42 | 4.19 | 4.30 | 0.05 | 0.03 | -0.07 | 0.00 | 0.00 | 0.00 | 0.00 | 0.00 | 0.00 | 2.075 | 0.000 | 0.00 | 12.2 |
| 1.5 | 4.60 | 4.34 | 4.46 | 0.06 | 0.03 | -0.08 | 0.00 | 0.00 | 0.00 | 0.00 | 0.00 | 0.00 | 2.113 | 0.000 | 0.00 | 12.8 |
| 1.6 | 4.65 | 4.38 | 4.51 | 0.07 | 0.04 | -0.08 | 0.00 | 0.00 | 0.00 | 0.00 | 0.00 | 0.00 | 2.124 | 0.000 | 0.00 | 12.9 |
| 1.7 | 4.71 | 4.43 | 4.56 | 0.07 | 0.04 | -0.08 | 0.00 | 0.00 | 0.00 | 0.00 | 0.00 | 0.00 | 2.137 | 0.000 | 0.00 | 13.1 |
| 1.8 | 4.78 | 4.48 | 4.62 | 0.08 | 0.04 | -0.09 | 0.00 | 0.00 | 0.00 | 0.00 | 0.00 | 0.00 | 2.151 | 0.000 | 0.00 | 13.3 |
| 1.9 | 4.86 | 4.54 | 4.68 | 0.08 | 0.04 | -0.09 | 0.00 | 0.00 | 0.00 | 0.00 | 0.00 | 0.00 | 2.167 | 0.000 | 0.00 | 13.6 |
| 2.0 | 4.95 | 4.62 | 4.76 | 0.09 | 0.05 | -0.09 | 0.00 | 0.00 | 0.00 | 0.00 | 0.00 | 0.00 | 2.186 | 0.000 | 0.00 | 13.8 |
| 2.1 | 5.06 | 4.70 | 4.86 | 0.10 | 0.05 | -0.10 | 0.00 | 0.00 | 0.00 | 0.00 | 0.00 | 0.00 | 2.208 | 0.000 | 0.00 | 14.2 |
| 2.2 | 5.21 | 4.81 | 4.97 | 0.11 | 0.06 | -0.11 | 0.00 | 0.00 | 0.00 | 0.00 | 0.00 | 0.00 | 2.235 | 0.000 | 0.00 | 14.6 |
| 2.3 | 5.39 | 4.94 | 5.12 | 0.12 | 0.06 | -0.12 | 0.00 | 0.00 | 0.00 | 0.00 | 0.00 | 0.00 | 2.269 | 0.000 | 0.00 | 15.1 |
| 2.4 | 5.65 | 5.12 | 5.32 | 0.14 | 0.07 | -0.13 | 0.00 | 0.00 | 0.00 | 0.00 | 0.00 | 0.00 | 2.315 | 0.000 | 0.00 | 15.7 |
| 2.5 | 6.09 | 5.40 | 5.62 | 0.17 | 0.09 | -0.15 | 0.00 | 0.00 | 0.00 | 0.00 | 0.00 | 0.00 | 2.388 | 0.000 | 0.00 | 16.8 |
| 2.6 | 6.80 | 5.82 | 6.07 | 0.23 | 0.13 | -0.18 | 0.49 | 0.21 | 0.22 | 0.00 | -0.01 | -0.01 | 2.497 | 0.062 | 1.63 | 18.3 |
| 2.7 | 6.98 | 6.18 | 6.51 | 0.31 | 0.21 | -0.21 | 1.73 | 0.77 | 0.80 | 0.09 | 0.06 | -0.04 | 2.569 | 0.214 | 5.85 | 19.6 |
| 2.8 | 6.08 | 6.06 | 6.42 | 0.33 | 0.15 | -0.23 | 2.52 | 1.50 | 1.66 | 0.22 | 0.22 | -0.12 | 2.516 | 0.376 | 10.68 | 19.5 |
| 2.9 | 5.31 | 5.62 | 5.91 | 0.25 | 0.00 | -0.18 | 2.24 | 1.81 | 2.07 | 0.37 | 0.18 | -0.16 | 2.408 | 0.423 | 12.44 | 18.3 |
| 3.0 | 5.39 | 5.37 | 5.59 | 0.09 | 0.02 | -0.16 | 1.83 | 1.87 | 2.15 | 0.43 | 0.10 | -0.21 | 2.370 | 0.411 | 12.50 | 17.8 |
| 3.1 | 5.85 | 5.42 | 5.51 | -0.03 | 0.05 | -0.05 | 1.91 | 1.86 | 2.16 | 0.37 | 0.11 | -0.25 | 2.400 | 0.412 | 12.93 | 18.2 |
| 3.2 | 6.13 | 5.55 | 5.61 | -0.08 | 0.06 | 0.06 | 2.67 | 2.44 | 2.49 | 0.31 | 0.16 | -0.11 | 2.455 | 0.516 | 16.73 | 19.5 |
| 3.3 | 5.55 | 4.87 | 5.29 | -0.07 | 0.01 | -0.13 | 3.65 | 3.03 | 3.15 | 0.25 | 0.21 | 0.03 | 2.389 | 0.686 | 22.93 | 20.1 |
| 3.4 | 4.40 | 4.15 | 4.41 | -0.07 | -0.05 | -0.23 | 3.62 | 2.87 | 3.32 | 0.35 | 0.24 | -0.19 | 2.207 | 0.742 | 25.56 | 18.5 |
| 3.5 | 4.10 | 3.81 | 3.95 | -0.26 | -0.19 | -0.11 | 3.10 | 2.58 | 2.92 | 0.31 | 0.18 | -0.28 | 2.102 | 0.682 | 24.20 | 16.7 |
| 3.6 | 4.11 | 3.62 | 3.80 | -0.26 | -0.17 | 0.01 | 2.93 | 2.24 | 2.67 | 0.17 | 0.04 | -0.29 | 2.061 | 0.635 | 23.17 | 15.6 |
| 3.7 | 4.20 | 3.71 | 3.70 | -0.22 | -0.11 | 0.07 | 3.17 | 1.98 | 2.55 | 0.15 | 0.02 | -0.18 | 2.063 | 0.622 | 23.31 | 15.5 |
| 3.8 | 3.53 | 3.79 | 3.55 | -0.29 | -0.05 | 0.03 | 3.63 | 2.01 | 2.40 | 0.16 | 0.04 | -0.13 | 2.016 | 0.665 | 25.59 | 15.6 |
| 3.9 | 2.67 | 3.72 | 3.60 | -0.35 | -0.09 | -0.03 | 3.01 | 2.04 | 2.21 | 0.03 | 0.11 | -0.13 | 1.929 | 0.627 | 24.79 | 14.4 |
| 4.0 | 2.84 | 3.63 | 3.65 | -0.30 | -0.21 | -0.08 | 2.29 | 2.03 | 2.33 | -0.06 | 0.09 | -0.24 | 1.925 | 0.576 | 23.36 | 13.5 |
| 4.1 | 3.02 | 3.52 | 3.35 | -0.26 | -0.24 | 0.10 | 2.19 | 2.00 | 2.44 | -0.17 | -0.12 | -0.36 | 1.906 | 0.580 | 24.11 | 13.2 |
| 4.2 | 3.11 | 3.42 | 3.11 | -0.10 | -0.01 | 0.27 | 2.08 | 1.95 | 2.16 | -0.25 | -0.18 | -0.18 | 1.875 | 0.549 | 23.39 | 12.5 |
| 4.3 | 3.16 | 3.34 | 3.18 | 0.08 | 0.03 | 0.16 | 2.20 | 1.84 | 1.99 | -0.19 | -0.01 | -0.03 | 1.875 | 0.536 | 23.35 | 12.4 |
| 4.4 | 2.95 | 3.32 | 3.10 | 0.15 | -0.03 | 0.09 | 2.21 | 1.78 | 2.07 | 0.00 | -0.03 | -0.11 | 1.850 | 0.546 | 24.37 | 12.2 |
| 4.5 | 2.76 | 3.22 | 2.76 | 0.04 | 0.03 | 0.17 | 2.14 | 1.78 | 1.90 | 0.16 | -0.03 | -0.12 | 1.791 | 0.542 | 24.74 | 11.5 |
| 4.6 | 2.49 | 3.01 | 2.75 | -0.13 | 0.02 | 0.20 | 1.92 | 1.60 | 1.46 | 0.16 | 0.06 | -0.03 | 1.726 | 0.481 | 22.44 | 10.0 |
| 4.7 | 2.38 | 3.04 | 2.92 | -0.21 | -0.09 | 0.15 | 1.49 | 1.29 | 1.25 | 0.04 | 0.06 | 0.03 | 1.712 | 0.393 | 18.70 | 8.9 |
| 4.8 | 2.53 | 3.18 | 3.05 | -0.17 | -0.09 | 0.12 | 1.09 | 1.08 | 1.13 | -0.07 | -0.04 | -0.01 | 1.738 | 0.317 | 15.40 | 8.5 |
| 4.9 | 2.79 | 3.42 | 3.16 | -0.12 | -0.04 | 0.16 | 0.85 | 0.97 | 1.01 | -0.10 | -0.05 | 0.03 | 1.787 | 0.264 | 13.09 | 8.8 |
| 5.0 | 3.04 | 3.61 | 3.36 | -0.07 | -0.03 | 0.15 | 0.72 | 1.06 | 0.91 | -0.13 | -0.04 | 0.11 | 1.842 | 0.244 | 12.37 | 9.4 |
| 5.1 | 3.29 | 3.65 | 3.51 | 0.01 | -0.01 | 0.06 | 0.65 | 1.12 | 0.92 | -0.14 | -0.05 | 0.16 | 1.881 | 0.238 | 12.31 | 10.0 |
| 5.2 | 3.56 | 3.68 | 3.67 | 0.09 | 0.03 | -0.02 | 0.65 | 1.16 | 0.93 | -0.10 | -0.06 | 0.14 | 1.921 | 0.238 | 12.53 | 10.6 |
| 5.3 | 3.78 | 3.68 | 3.77 | 0.14 | 0.08 | -0.08 | 0.76 | 1.15 | 1.03 | 0.02 | 0.00 | 0.07 | 1.951 | 0.251 | 13.48 | 11.0 |
| 5.4 | 3.89 | 3.71 | 3.79 | 0.04 | 0.05 | -0.05 | 0.91 | 1.12 | 1.07 | 0.17 | 0.07 | 0.00 | 1.966 | 0.263 | 14.38 | 11.3 |
| 5.5 | 3.94 | 3.78 | 3.83 | -0.12 | -0.02 | 0.00 | 0.99 | 1.02 | 1.07 | 0.11 | 0.09 | -0.03 | 1.979 | 0.259 | 14.45 | 11.5 |
| 5.6 | 3.99 | 4.03 | 3.92 | -0.11 | -0.08 | 0.07 | 1.07 | 1.04 | 1.08 | 0.00 | 0.04 | 0.00 | 2.013 | 0.263 | 14.95 | 12.0 |
| 5.7 | 4.01 | 4.08 | 3.97 | -0.04 | -0.05 | 0.04 | 1.10 | 1.30 | 1.16 | 0.01 | 0.01 | 0.10 | 2.026 | 0.292 | 16.90 | 12.3 |
| 5.8 | 4.10 | 3.96 | 3.91 | -0.10 | -0.07 | 0.00 | 1.08 | 1.32 | 1.18 | 0.10 | 0.02 | 0.08 | 2.019 | 0.296 | 17.39 | 12.2 |
| 5.9 | 4.23 | 3.94 | 3.92 | -0.23 | -0.08 | -0.01 | 1.19 | 1.32 | 1.05 | 0.00 | -0.03 | 0.12 | 2.028 | 0.293 | 17.51 | 12.4 |
| 6.0 | 4.17 | 3.85 | 4.02 | -0.16 | -0.05 | -0.07 | 1.32 | 1.24 | 0.97 | -0.16 | -0.03 | 0.15 | 2.024 | 0.290 | 17.65 | 12.3 |
| 6.1 | 4.08 | 3.90 | 4.10 | -0.06 | -0.07 | -0.15 | 1.23 | 1.01 | 0.84 | -0.17 | -0.06 | 0.13 | 2.022 | 0.254 | 15.68 | 12.1 |
| 6.2 | 4.17 | 4.15 | 4.36 | 0.03 | -0.03 | -0.19 | 0.93 | 0.73 | 0.54 | -0.19 | -0.11 | 0.09 | 2.063 | 0.178 | 11.19 | 12.4 |
| 6.3 | 4.77 | 4.75 | 5.05 | 0.14 | 0.03 | -0.23 | 0.73 | 0.60 | 0.38 | -0.07 | -0.07 | 0.05 | 2.207 | 0.129 | 8.23 | 14.3 |
| 6.4 | 5.45 | 5.50 | 6.10 | 0.04 | 0.01 | -0.32 | 1.33 | 1.05 | 0.76 | 0.01 | -0.12 | 0.01 | 2.394 | 0.219 | 14.18 | 17.2 |
| 6.5 | 5.26 | 5.79 | 6.86 | 0.10 | 0.25 | -0.39 | 2.09 | 2.08 | 2.49 | 0.01 | -0.09 | -0.29 | 2.484 | 0.447 | 29.44 | 19.4 |
| 6.6 | 4.90 | 5.04 | 5.00 | -0.05 | 0.11 | 0.11 | 2.42 | 3.16 | 4.41 | 0.14 | 0.31 | -0.48 | 2.342 | 0.711 | 47.59 | 19.9 |
| 6.7 | 4.52 | 3.80 | 2.94 | -0.21 | -0.28 | 0.25 | 2.33 | 3.02 | 2.92 | 0.00 | 0.08 | 0.11 | 2.050 | 0.672 | 45.63 | 16.2 |
| 6.8 | 4.49 | 3.35 | 3.71 | -0.13 | -0.05 | -0.20 | 2.35 | 2.04 | 1.44 | -0.28 | -0.21 | 0.16 | 2.020 | 0.481 | 33.14 | 13.6 |
| 6.9 | 4.15 | 3.86 | 4.47 | 0.18 | 0.11 | -0.26 | 2.20 | 1.36 | 1.56 | -0.28 | -0.05 | -0.06 | 2.081 | 0.410 | 28.70 | 13.9 |
| 7.0 | 4.44 | 4.51 | 4.75 | 0.28 | 0.03 | -0.22 | 1.70 | 1.24 | 1.59 | -0.06 | 0.02 | -0.16 | 2.165 | 0.349 | 24.76 | 14.6 |
| 7.1 | 5.06 | 5.08 | 5.26 | 0.26 | 0.02 | -0.18 | 1.83 | 1.63 | 1.88 | 0.04 | -0.06 | -0.22 | 2.298 | 0.388 | 27.90 | 16.6 |
| 7.2 | 5.34 | 5.14 | 5.31 | 0.31 | 0.15 | -0.11 | 2.46 | 2.16 | 2.41 | 0.23 | -0.03 | -0.27 | 2.347 | 0.500 | 36.47 | 18.0 |
| 7.3 | 4.91 | 4.96 | 5.22 | 0.04 | 0.12 | -0.06 | 2.92 | 2.50 | 2.69 | 0.46 | 0.13 | -0.26 | 2.317 | 0.583 | 43.13 | 18.3 |
| 7.4 | 4.67 | 4.77 | 5.10 | -0.23 | 0.03 | -0.01 | 2.69 | 2.47 | 2.92 | 0.27 | 0.14 | -0.26 | 2.280 | 0.591 | 44.31 | 17.9 |
| 7.5 | 4.92 | 4.95 | 5.00 | -0.19 | -0.01 | 0.04 | 2.61 | 2.38 | 2.96 | 0.12 | 0.17 | -0.23 | 2.299 | 0.577 | 43.83 | 18.1 |
| 7.6 | 5.25 | 5.38 | 5.20 | -0.16 | -0.11 | 0.07 | 2.75 | 2.67 | 3.05 | 0.16 | 0.18 | -0.18 | 2.373 | 0.595 | 45.84 | 19.1 |
| 7.7 | 5.52 | 5.31 | 5.30 | -0.33 | -0.24 | -0.02 | 3.32 | 3.46 | 3.53 | 0.17 | 0.10 | -0.12 | 2.425 | 0.709 | 55.34 | 20.8 |
| 7.8 | 5.37 | 4.75 | 5.08 | -0.45 | -0.21 | -0.02 | 3.93 | 3.71 | 3.94 | -0.09 | -0.12 | -0.27 | 2.391 | 0.807 | 63.79 | 21.3 |
| 7.9 | 4.91 | 4.50 | 4.78 | -0.25 | 0.00 | 0.10 | 4.53 | 3.70 | 4.31 | -0.29 | -0.06 | -0.21 | 2.350 | 0.889 | 71.20 | 21.7 |
| 8.0 | 4.07 | 4.30 | 4.26 | -0.13 | -0.21 | 0.03 | 4.47 | 3.69 | 4.42 | -0.25 | 0.06 | -0.15 | 2.253 | 0.931 | 75.48 | 21.3 |
| 8.1 | 4.11 | 4.22 | 4.01 | -0.09 | -0.25 | -0.04 | 3.91 | 3.74 | 4.26 | -0.33 | -0.28 | -0.24 | 2.217 | 0.895 | 73.49 | 20.4 |
| 8.2 | 4.48 | 4.01 | 3.93 | 0.16 | 0.16 | 0.11 | 4.37 | 3.74 | 4.26 | -0.40 | -0.40 | -0.33 | 2.235 | 0.923 | 76.68 | 21.1 |
| 8.3 | 3.94 | 3.92 | 3.75 | 0.41 | 0.34 | 0.15 | 4.95 | 3.71 | 4.41 | -0.11 | -0.01 | -0.20 | 2.202 | 0.990 | 83.25 | 21.6 |
| 8.4 | 3.08 | 3.83 | 3.30 | 0.21 | 0.12 | 0.03 | 4.80 | 3.63 | 4.35 | 0.25 | 0.13 | -0.23 | 2.104 | 1.013 | 86.21 | 21.1 |
| 8.5 | 2.89 | 3.78 | 3.22 | -0.10 | 0.09 | 0.11 | 4.14 | 3.52 | 3.88 | 0.15 | 0.10 | -0.41 | 2.045 | 0.940 | 81.02 | 19.6 |
| 8.6 | 3.12 | 3.99 | 3.53 | -0.05 | 0.00 | 0.32 | 3.83 | 3.40 | 3.86 | 0.00 | 0.23 | -0.43 | 2.082 | 0.888 | 77.39 | 19.2 |
| 8.7 | 3.39 | 4.24 | 3.50 | -0.01 | -0.20 | 0.53 | 3.91 | 3.62 | 4.02 | 0.04 | 0.13 | -0.30 | 2.128 | 0.905 | 79.77 | 20.0 |
| 8.8 | 3.39 | 4.19 | 3.48 | -0.05 | -0.18 | 0.60 | 4.17 | 3.98 | 4.12 | 0.10 | -0.03 | -0.06 | 2.143 | 0.954 | 85.05 | 20.7 |
| 8.9 | 2.98 | 3.97 | 3.31 | -0.21 | -0.15 | 0.46 | 4.30 | 4.08 | 4.21 | 0.08 | -0.05 | 0.15 | 2.101 | 0.999 | 90.10 | 21.0 |
| 9.0 | 2.84 | 3.94 | 3.17 | -0.25 | -0.10 | 0.31 | 3.83 | 4.06 | 4.16 | -0.14 | -0.16 | 0.16 | 2.065 | 0.972 | 88.71 | 20.2 |
| 9.1 | 3.19 | 3.99 | 3.11 | -0.09 | 0.02 | 0.25 | 3.69 | 4.18 | 4.00 | -0.24 | -0.14 | 0.12 | 2.081 | 0.951 | 87.71 | 20.0 |
| 9.2 | 3.41 | 4.02 | 3.26 | 0.01 | 0.04 | 0.30 | 3.79 | 4.37 | 3.92 | -0.15 | -0.03 | 0.13 | 2.115 | 0.952 | 88.81 | 20.3 |
| 9.3 | 3.62 | 3.90 | 3.38 | -0.04 | -0.04 | 0.24 | 4.09 | 4.63 | 3.96 | -0.17 | -0.01 | 0.23 | 2.146 | 0.985 | 92.88 | 21.0 |
| 9.4 | 3.44 | 3.77 | 3.61 | 0.07 | -0.08 | 0.16 | 4.39 | 4.68 | 4.03 | -0.18 | -0.08 | 0.21 | 2.153 | 1.014 | 96.58 | 21.5 |
| 9.5 | 3.38 | 3.83 | 3.86 | 0.02 | -0.03 | 0.17 | 4.42 | 4.82 | 4.43 | -0.06 | -0.19 | 0.23 | 2.186 | 1.042 | 100.37 | 22.2 |
| 9.6 | 3.44 | 3.85 | 3.63 | -0.05 | 0.17 | 0.08 | 4.58 | 5.24 | 4.96 | -0.25 | -0.18 | 0.30 | 2.209 | 1.115 | 108.45 | 23.4 |
| 9.7 | 3.42 | 3.39 | 3.29 | 0.23 | 0.21 | -0.05 | 4.84 | 5.62 | 4.98 | -0.30 | 0.05 | 0.32 | 2.181 | 1.180 | 116.01 | 24.2 |
| 9.8 | 3.29 | 3.03 | 3.49 | 0.32 | 0.00 | -0.25 | 5.12 | 5.63 | 5.02 | -0.06 | 0.13 | 0.21 | 2.175 | 1.209 | 120.04 | 24.7 |
| 9.9 | 3.10 | 2.80 | 3.46 | 0.25 | -0.04 | -0.30 | 5.39 | 5.65 | 5.72 | 0.05 | -0.06 | -0.09 | 2.182 | 1.281 | 128.53 | 25.9 |
| 10.0 | 2.79 | 2.59 | 2.75 | 0.18 | 0.08 | -0.03 | 5.59 | 5.72 | 6.10 | 0.13 | -0.06 | -0.31 | 2.134 | 1.359 | 137.76 | 26.8 |
| 10.1 | 2.51 | 2.32 | 2.29 | 0.10 | 0.12 | 0.23 | 5.64 | 5.76 | 5.97 | 0.16 | 0.04 | -0.19 | 2.077 | 1.394 | 142.65 | 27.2 |
| 10.2 | 2.36 | 2.08 | 2.05 | -0.03 | 0.00 | 0.28 | 5.69 | 5.70 | 5.96 | 0.11 | 0.12 | -0.01 | 2.042 | 1.417 | 146.45 | 27.5 |
| 10.3 | 2.23 | 2.01 | 1.76 | 0.09 | -0.04 | 0.22 | 5.95 | 5.64 | 6.00 | -0.01 | -0.01 | 0.13 | 2.024 | 1.448 | 151.19 | 28.0 |
| 10.4 | 1.71 | 1.94 | 1.44 | 0.13 | 0.04 | 0.11 | 6.25 | 5.88 | 6.02 | 0.20 | -0.01 | 0.14 | 1.997 | 1.514 | 159.57 | 29.2 |
| 10.5 | 1.11 | 1.46 | 1.05 | -0.11 | 0.08 | 0.14 | 6.12 | 6.03 | 5.95 | 0.25 | 0.06 | 0.09 | 1.918 | 1.572 | 167.33 | 30.2 |
| 10.6 | 0.78 | 1.17 | 0.72 | -0.20 | -0.05 | 0.14 | 5.82 | 5.81 | 5.71 | 0.10 | 0.17 | 0.20 | 1.835 | 1.575 | 169.18 | 30.2 |
| 10.7 | 0.59 | 1.01 | 0.59 | -0.26 | -0.17 | 0.00 | 5.55 | 5.80 | 5.42 | -0.04 | -0.03 | 0.25 | 1.784 | 1.566 | 169.88 | 30.1 |
| 10.8 | 0.58 | 0.76 | 0.68 | -0.12 | -0.01 | -0.09 | 5.36 | 5.71 | 5.26 | -0.23 | -0.09 | 0.09 | 1.755 | 1.551 | 169.81 | 29.8 |
| 10.9 | 0.54 | 0.63 | 0.70 | 0.06 | 0.01 | 0.04 | 5.35 | 5.60 | 5.47 | -0.19 | 0.00 | 0.02 | 1.752 | 1.563 | 172.69 | 30.0 |
| 11.0 | 0.39 | 0.53 | 0.27 | 0.14 | 0.00 | 0.07 | 5.43 | 5.64 | 5.66 | -0.09 | 0.01 | 0.14 | 1.730 | 1.612 | 179.70 | 31.2 |
| 11.1 | 0.11 | 0.30 | -0.16 | 0.11 | -0.05 | 0.00 | 5.37 | 5.76 | 5.45 | 0.04 | 0.05 | 0.13 | 1.675 | 1.650 | 185.65 | 32.2 |
| 11.2 | -0.09 | -0.20 | -0.38 | -0.01 | -0.18 | 0.01 | 5.29 | 5.82 | 5.15 | 0.00 | -0.02 | 0.14 | 1.613 | 1.680 | 190.71 | 33.2 |
| 11.3 | -0.32 | -0.71 | -0.48 | 0.08 | -0.08 | -0.05 | 5.20 | 5.50 | 4.94 | -0.05 | -0.25 | 0.16 | 1.539 | 1.694 | 194.04 | 33.9 |
| 11.4 | -0.60 | -0.91 | -0.55 | 0.07 | 0.15 | -0.09 | 5.06 | 5.00 | 4.75 | 0.04 | -0.17 | 0.14 | 1.466 | 1.683 | 194.51 | 34.2 |
| 11.5 | -0.75 | -0.86 | -0.63 | 0.01 | 0.13 | -0.15 | 4.78 | 4.73 | 4.69 | 0.05 | -0.02 | 0.05 | 1.422 | 1.664 | 193.93 | 34.1 |
| 11.6 | -0.87 | -0.97 | -0.86 | -0.04 | 0.09 | -0.07 | 4.68 | 4.58 | 4.57 | 0.00 | -0.01 | -0.01 | 1.378 | 1.673 | 196.72 | 34.8 |
| 11.7 | -1.13 | -1.02 | -1.06 | 0.01 | 0.10 | -0.05 | 4.40 | 4.29 | 4.32 | -0.08 | 0.00 | 0.02 | 1.304 | 1.664 | 197.34 | 35.4 |
| 11.8 | -1.18 | -0.99 | -1.17 | 0.12 | 0.10 | -0.06 | 4.09 | 4.14 | 3.98 | -0.02 | 0.06 | 0.00 | 1.247 | 1.633 | 195.26 | 35.4 |
| 11.9 | -1.13 | -1.03 | -1.09 | 0.06 | 0.06 | -0.03 | 3.75 | 4.02 | 3.63 | 0.08 | 0.09 | -0.04 | 1.198 | 1.587 | 191.41 | 34.9 |
| 12.0 | -0.98 | -1.08 | -0.88 | -0.03 | 0.02 | 0.05 | 3.63 | 3.88 | 3.46 | 0.06 | 0.09 | -0.03 | 1.185 | 1.544 | 187.77 | 33.8 |
| 12.1 | -0.96 | -1.15 | -0.76 | -0.06 | -0.02 | 0.06 | 3.55 | 3.72 | 3.50 | -0.02 | 0.07 | 0.08 | 1.174 | 1.529 | 187.46 | 33.5 |
| 12.2 | -0.93 | -1.17 | -0.81 | 0.02 | -0.03 | -0.03 | 3.46 | 3.47 | 3.47 | -0.10 | 0.07 | 0.10 | 1.147 | 1.511 | 186.83 | 33.4 |
| 12.3 | -0.88 | -1.00 | -0.79 | 0.10 | -0.06 | -0.06 | 3.38 | 3.33 | 3.43 | -0.06 | 0.06 | 0.06 | 1.141 | 1.481 | 184.60 | 32.6 |
| 12.4 | -0.84 | -0.99 | -0.88 | 0.13 | -0.10 | -0.08 | 3.43 | 3.32 | 3.44 | 0.05 | 0.03 | 0.05 | 1.143 | 1.487 | 186.83 | 32.8 |
| 12.5 | -1.03 | -0.95 | -0.98 | 0.02 | -0.11 | -0.09 | 3.46 | 3.26 | 3.29 | 0.09 | -0.06 | -0.01 | 1.116 | 1.494 | 189.23 | 33.5 |
| 13.0 | -1.20 | -1.37 | -1.18 | 0.05 | 0.06 | -0.06 | 2.82 | 2.65 | 2.89 | 0.02 | -0.06 | -0.02 | 0.950 | 1.467 | 193.32 | 36.2 |
| 13.5 | -1.06 | -1.04 | -1.18 | -0.04 | 0.04 | 0.01 | 2.28 | 2.25 | 2.43 | 0.08 | 0.07 | -0.08 | 0.858 | 1.352 | 185.02 | 35.0 |
| 14.0 | -1.04 | -0.99 | -1.09 | -0.10 | -0.04 | 0.04 | 1.87 | 1.94 | 1.88 | 0.03 | -0.05 | -0.05 | 0.749 | 1.265 | 179.47 | 35.7 |
| 14.5 | -0.88 | -0.79 | -0.96 | 0.09 | 0.00 | 0.05 | 1.51 | 1.49 | 1.54 | 0.04 | -0.02 | 0.00 | 0.660 | 1.145 | 168.32 | 35.1 |
| 15.0 | -0.73 | -0.63 | -0.73 | -0.04 | 0.00 | 0.09 | 1.32 | 1.55 | 1.35 | 0.04 | 0.01 | 0.11 | 0.662 | 1.065 | 161.98 | 32.4 |
| 15.5 | -0.66 | -0.71 | -0.64 | -0.02 | -0.03 | -0.03 | 1.32 | 1.23 | 1.27 | 0.02 | 0.01 | 0.03 | 0.619 | 1.027 | 161.41 | 32.6 |
| 16.0 | -0.53 | -0.50 | -0.53 | 0.01 | -0.02 | -0.01 | 0.97 | 1.07 | 0.99 | -0.04 | -0.01 | 0.01 | 0.555 | 0.910 | 147.62 | 31.7 |
| 16.5 | -0.39 | -0.39 | -0.36 | -0.01 | 0.01 | 0.00 | 0.92 | 0.95 | 0.95 | 0.01 | -0.01 | 0.01 | 0.561 | 0.836 | 139.73 | 28.4 |
| 17.0 | -0.31 | -0.39 | -0.38 | 0.00 | 0.00 | 0.01 | 0.96 | 0.93 | 0.99 | 0.00 | 0.01 | -0.03 | 0.577 | 0.832 | 143.31 | 27.4 |
| 17.5 | -0.34 | -0.36 | -0.35 | 0.01 | 0.00 | 0.00 | 0.73 | 0.74 | 0.71 | -0.01 | -0.01 | 0.03 | 0.480 | 0.760 | 134.81 | 30.6 |
| 18.0 | -0.21 | -0.22 | -0.22 | 0.01 | -0.01 | 0.01 | 0.69 | 0.69 | 0.63 | 0.01 | -0.02 | 0.00 | 0.493 | 0.679 | 123.80 | 26.7 |
| 18.5 | -0.13 | -0.10 | -0.10 | -0.02 | 0.01 | 0.01 | 0.61 | 0.65 | 0.64 | 0.00 | 0.00 | 0.01 | 0.515 | 0.614 | 115.04 | 22.9 |
| 19.0 | -0.09 | -0.05 | -0.10 | -0.02 | 0.00 | 0.01 | 0.57 | 0.58 | 0.56 | -0.01 | -0.02 | 0.02 | 0.498 | 0.572 | 110.15 | 22.6 |
| 19.5 | -0.04 | -0.01 | 0.01 | 0.01 | 0.01 | 0.00 | 0.52 | 0.54 | 0.55 | 0.00 | 0.00 | 0.01 | 0.513 | 0.526 | 103.97 | 20.1 |
| 20.0 | 0.02 | 0.03 | 0.05 | 0.00 | -0.01 | -0.01 | 0.47 | 0.54 | 0.52 | 0.00 | 0.00 | 0.01 | 0.523 | 0.489 | 99.18 | 18.3 |
| 20.5 | 0.07 | 0.05 | 0.04 | 0.00 | -0.02 | 0.02 | 0.47 | 0.48 | 0.50 | 0.00 | 0.01 | 0.00 | 0.522 | 0.467 | 96.97 | 17.6 |
| 21.0 | 0.10 | 0.08 | 0.08 | 0.01 | -0.01 | -0.01 | 0.45 | 0.45 | 0.46 | 0.00 | -0.01 | 0.01 | 0.525 | 0.432 | 91.90 | 16.4 |
| 21.5 | 0.13 | 0.11 | 0.14 | 0.00 | 0.01 | -0.02 | 0.44 | 0.43 | 0.41 | 0.01 | 0.00 | 0.01 | 0.534 | 0.399 | 86.87 | 15.0 |
| 22.0 | 0.14 | 0.12 | 0.16 | 0.01 | 0.00 | -0.01 | 0.41 | 0.41 | 0.40 | 0.00 | 0.01 | 0.00 | 0.534 | 0.379 | 84.50 | 14.4 |
| 22.5 | 0.16 | 0.16 | 0.16 | 0.00 | 0.00 | 0.00 | 0.36 | 0.34 | 0.37 | 0.01 | 0.00 | 0.00 | 0.524 | 0.340 | 77.45 | 14.0 |
| 23.0 | 0.20 | 0.19 | 0.16 | -0.01 | 0.00 | 0.00 | 0.32 | 0.33 | 0.33 | 0.00 | 0.00 | 0.00 | 0.528 | 0.307 | 71.46 | 13.1 |
| 23.5 | 0.22 | 0.18 | 0.19 | 0.01 | 0.00 | -0.02 | 0.29 | 0.29 | 0.27 | -0.01 | 0.01 | -0.01 | 0.520 | 0.272 | 64.90 | 12.8 |
| 24.0 | 0.22 | 0.22 | 0.23 | 0.00 | 0.00 | 0.00 | 0.27 | 0.23 | 0.24 | 0.00 | 0.00 | 0.00 | 0.527 | 0.235 | 57.27 | 11.7 |
| 24.5 | 0.27 | 0.27 | 0.26 | 0.00 | 0.00 | 0.00 | 0.22 | 0.22 | 0.20 | 0.00 | 0.00 | 0.00 | 0.553 | 0.193 | 47.99 | 9.7 |
| 25.0 | 0.31 | 0.30 | 0.31 | 0.00 | 0.00 | 0.00 | 0.19 | 0.19 | 0.19 | 0.00 | 0.00 | 0.00 | 0.577 | 0.165 | 41.93 | 8.2 |

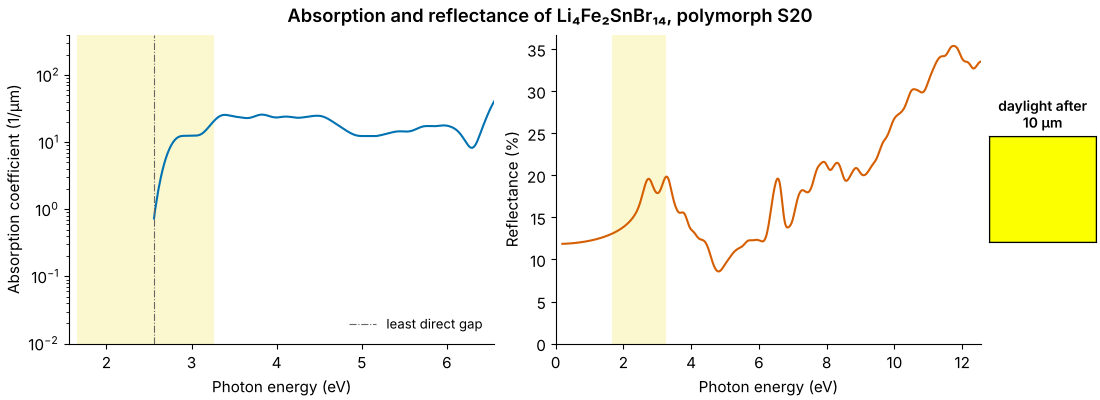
The absorption coefficient of the mean permittivity (left), and the reflectance face on as a mean over polarisations, smoothed by 0.05 eV (middle), moved up by 0.70 eV to HSE06's gap. Yellow marks the visible range. The square is the colour of daylight after 10 µm of the crystal, with no loss to reflection.

Daylight that has passed 10 µm of the crystal has the CIELAB coordinates L* 99, a* -27, b* 100, which is yellow. With no shift it has L* 4, a* 31, b* 7, which is dark purple-red. Daylight and the eye are the CIE's standards, D65 and the observer of 1931.

These are the most prominent peaks of the mean ε₂ between bands below 13 eV, after smoothing by 0.1 eV. The shares are those of the transitions within 0.25 eV of each, by the shells on which they start and end.

| Energy (eV) | ε₂ | Largest shares |
| --- | --- | --- |
| 3.38 | 3.10 | Br p → Fe d 61% and Br p → Br p 25% |
| 5.84 | 1.18 | Br p → Fe d 54% and Br p → Br p 25% |
| 6.64 | 2.74 | Br p → Br p 38%, Br p → Sn s 13% and Br p → Fe d 10% |
| 10.42 | 5.97 | Br p → Br d 34%, Br p → Br p 24% and Br p → Br s 8% |

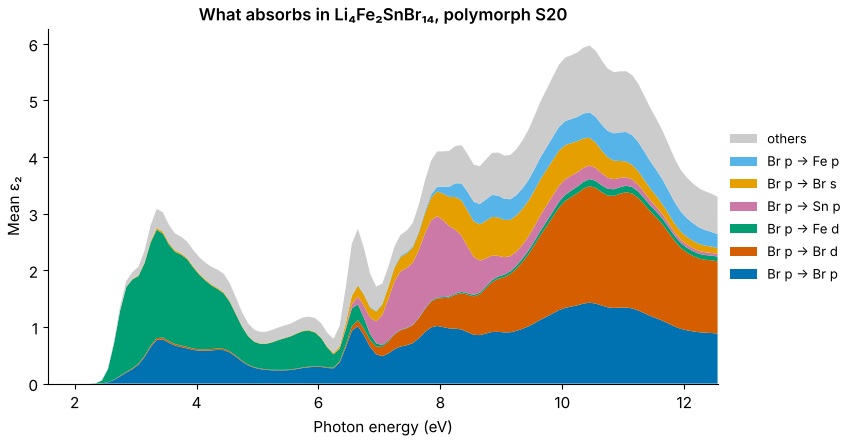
The mean ε₂, moved up by 0.70 eV to HSE06's gap, smoothed by 0.1 eV and split by the shells on which its transitions start and end. The shares are those at the coarser mesh's points, by the states' weights in the atoms' spheres.

#### Energy loss and films

A fast electron loses energy in proportion to −Im(1/ε), which peaks at a plasmon, where ε₁ passes through zero. A peak at which ε₁ stays far from zero comes from transitions between bands, and the main plasmon can lie above the range shown. Local fields, which are left out, move such peaks, and transitions above 30 eV count here only by their static part. The curve is highest near the end of its range, and isn't reliable there, since local fields can damp such a rise strongly and the calculated bands are running out.

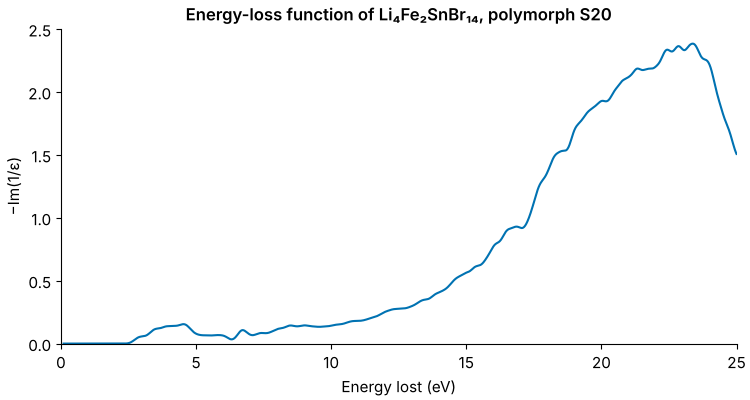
The loss function of the mean permittivity, as fast electrons would see it at small angles, moved up by 0.70 eV to HSE06's gap, smoothed by 0.1 eV.

| Peak (eV) | −Im(1/ε) | ε₁ there | ε₂ there |
| --- | --- | --- | --- |
| 23.38 | 2.38 | 0.19 | 0.30 |

A free-standing film of thickness d passes the share |(1 − r²) e^(iδ) / (1 − r² e^(2iδ))|² of the light, with r = (√ε − 1)/(√ε + 1) and δ = 2π √ε d/λ. The table gives it in %, for the mean permittivity.

| Wavelength (nm) | 50 nm | 200 nm | 1000 nm |
| --- | --- | --- | --- |
| 193 | 27.7 | 2.2 | 0.0 |
| 248 | 46.4 | 7.1 | 0.0 |
| 355 | 22.0 | 0.6 | 0.0 |
| 405 | 32.8 | 5.5 | 0.0 |
| 486 | 48.5 | 88.8 | 56.5 |
| 589 | 60.3 | 56.5 | 56.5 |
| 656 | 65.0 | 65.9 | 60.4 |
| 1064 | 82.3 | 79.7 | 96.1 |
| 1550 | 90.6 | 61.8 | 68.0 |
| 2500 | 96.1 | 68.8 | 66.8 |

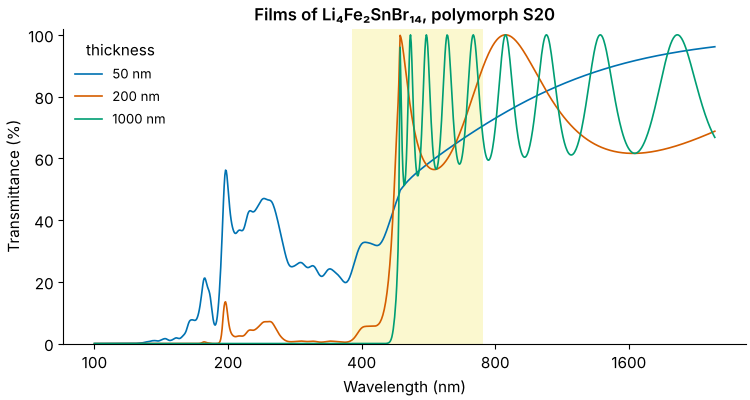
The transmittance of free-standing films of fine grains, with their interference fringes, moved up by 0.70 eV to HSE06's gap. Yellow marks the visible range.

#### Refractive index

Under the gap the principal indices are the roots of the tensor's eigenvalues, and the birefringence is the greatest less the least. The lattice's part, which lowers the index in the infrared, is left out.

| Wavelength (nm) | Least | Middle | Greatest | Mean | Birefringence |
| --- | --- | --- | --- | --- | --- |
| 589 | 2.152 | 2.216 | 2.258 | 2.209 | 0.106 |
| 656 | 2.115 | 2.172 | 2.207 | 2.165 | 0.092 |
| 1064 | 2.046 | 2.093 | 2.117 | 2.085 | 0.071 |
| 1550 | 2.028 | 2.073 | 2.095 | 2.065 | 0.067 |
| 2500 | 2.019 | 2.062 | 2.084 | 2.055 | 0.065 |
| 5000 | 2.015 | 2.058 | 2.079 | 2.051 | 0.064 |

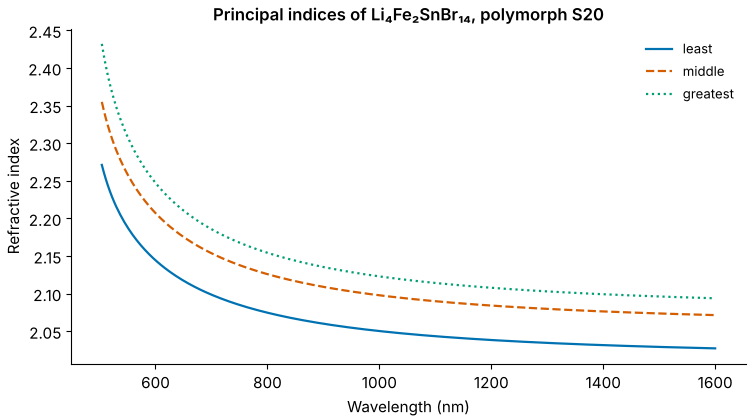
The three principal refractive indices where the crystal doesn't absorb by direct transitions, moved up by 0.70 eV to HSE06's gap. The lattice's part is left out.

Up to 1.92 eV the mean permittivity fits Sellmeier's form n² = 3.0067 + 1.1936 λ²/(λ² − 0.12459), with λ in µm, and misses by 4.2e-04 as a root mean square. From it come the group index, n − λ dn/dλ, and the dispersion of the group velocity, λ³/(2πc²) d²n/dλ². The lattice's part, which turns the dispersion negative in the infrared, is left out.

| Wavelength (nm) | Index | Group index | Dispersion (fs²/mm) |
| --- | --- | --- | --- |
| 656 | 2.165 | 2.481 | 1647 |
| 1064 | 2.085 | 2.165 | 518 |
| 1550 | 2.065 | 2.099 | 293 |
| 2500 | 2.055 | 2.067 | 164 |

#### As a solar absorber

A film of thickness d with a mirror behind it absorbs the share 1 − exp(−2αd) of each energy in the standard spectrum AM1.5G (ASTM G173, 1000 W/m²), which gives its short-circuit current J. Its dark current is taken as the emission of a perfect absorber with its gap of 2.5575 eV, without spin–orbit coupling, at 300 K: J₀ = 2πq (kT)³ (x² + 2x + 2) exp(−x)/(h³c²) = 2.97e-37 mA/cm², with q the electron's charge and x the gap over kT. So a weak edge lowers the current, and isn't allowed to raise the open-circuit voltage, V = kT ln(J/J₀ + 1)/q. The efficiency is the greatest power on the diode's curve, J × V × the fill factor, over the sunlight's. All the sunlight above the gap would give 5.5 mA/cm² and 11.5%, which is Shockley and Queisser's limit. Defects, reflection and transport are left out.

| Thickness (nm) | J (mA/cm²) | Share of the light above the gap (%) | V (V) | Fill factor | Efficiency (%) |
| --- | --- | --- | --- | --- | --- |
| 50 | 3.27 | 59 | 2.205 | 0.937 | 6.7 |
| 100 | 4.24 | 77 | 2.212 | 0.937 | 8.8 |
| 200 | 4.87 | 88 | 2.215 | 0.937 | 10.1 |
| 500 | 5.29 | 96 | 2.217 | 0.937 | 11.0 |
| 1000 | 5.44 | 98 | 2.218 | 0.937 | 11.3 |
| 2000 | 5.49 | 99 | 2.218 | 0.937 | 11.4 |
| 5000 | 5.50 | 100 | 2.218 | 0.937 | 11.4 |

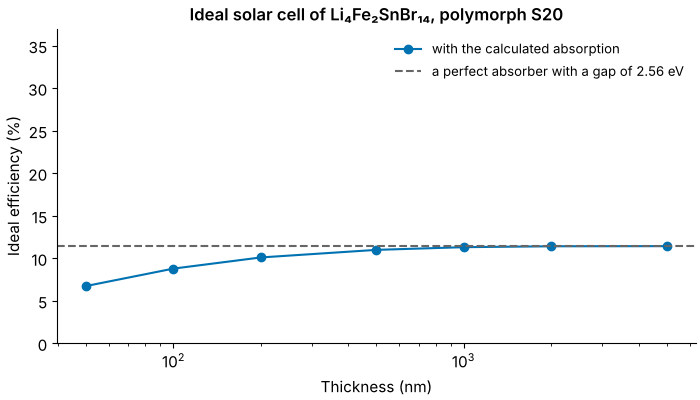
An ideal solar cell's efficiency against the film's thickness, with two passes of the light and a perfect absorber's dark current.

#### Error bars

Each value was found again from the coarser mesh's spectrum, and with the gap raised by its own error bar. Its error bar is the root of the sum of the two changes' squares. That covers the sampling of the Brillouin zone alone, and not along a₃, where both meshes have the same count. The last column has each value with r²SCAN+rVV10+U's own gap, and so shows how much it hangs on the functional. Neither covers excitons, local fields or the lattice's motion.

|  | Finer mesh | Coarser mesh | Gap raised by its error bar | ± | With no shift |
| --- | --- | --- | --- | --- | --- |
| Mean electronic permittivity after the shift | 4.200 | 4.217 | 4.142 | 0.060 | 4.597 |
| Least principal permittivity | 4.056 | 4.074 | 4.003 | 0.056 | 4.416 |
| Greatest principal permittivity | 4.315 | 4.342 | 4.253 | 0.068 | 4.745 |
| Mean index at 589 nm | 2.2088 | 2.2179 | 2.1748 | 0.0352 | – |
| Birefringence at 589 nm without local fields | 0.1058 | 0.1124 | 0.0969 | 0.0111 | – |
| Energy at which absorption first reaches 1 per µm (eV) | 2.573 | 2.563 | 2.698 | 0.125 | 1.894 |
| Absorption 0.5 eV above the least direct gap (1/µm) | 12.57 | 12.96 | 13.09 | 0.66 | 9.57 |
| Absorption 1 eV above the least direct gap (1/µm) | 23.58 | 22.57 | 24.44 | 1.33 | 18.67 |
| Ideal solar efficiency of a 500 nm film (%) | 10.99 | 11.11 | 8.71 | 2.29 | 24.60 |
| Ideal solar efficiency of a 2 µm film (%) | 11.42 | 11.43 | 9.08 | 2.34 | 25.59 |
| Solar limit of a perfect absorber with the same gap (%) | 11.49 | 11.49 | 9.20 | 2.29 | 25.84 |
| Reflectance at 589 nm (%) | 14.19 | 14.32 | 13.69 | 0.52 | 19.95 |

The error bar of HSE06's gaps is the 0.1218 eV between its two meshes, and covers the mesh alone.

#### Limits

The shift rests on HSE06. Another hybrid can give another gap, which the error bars don't cover.

Local fields differ between the axes, so they can change the birefringence by far more than its error bar here. A self-consistent response to a field includes them, and this spectrum doesn't.

Gaussians at a few k-points give the absorption just above the edge as separate bumps, and what they spill under the least direct gap is cut from ε₂ but kept in ε₁. So the onset and any thin film's efficiency are rough.

Transitions within an open shell (d–d or f–f), which are weak but can set a crystal's colour, aren't described by independent electrons. Nor are the multiplets and the pull of a hole left in such a shell, so an edge that starts on one is rough.



Further known sources of error: the limited number of empty bands.

## Carrier masses of Li4Fe2SnBr14 (S20)

The bands are VASP's, in r²SCAN, with a Hubbard U where the polymorph has one.

The values are those of state S20, which stands for the polymorph.

### The bands

The cell, in Å, is the one relaxed in r²SCAN+rVV10, with 42 atoms. Tensors below are in its Cartesian frame, directions in square brackets are the nearest short multiples of its vectors, within 8°, and k-points are fractions of its reciprocal vectors.

```
    6.5210    -0.0064     0.0010
   -1.0723    13.7026     0.0403
   -3.2503    -5.5311    12.1508
```

The density was found in r²SCAN+U without spin–orbit coupling, in VASP, with plane waves to 500 eV on a 4×2×2 mesh. rVV10, which serves the forces, is left out. U − J is 2.2 eV on Fe d, as fixed by matching HSE06's moment in this compound. The moments were started opposed, as in the lowest of the calculated orders, and the cell ended with 0.0 μB. That state is kept at every temperature.

VASP printed these iterations, with the energy, its change and the residuals:

```
       N       E                     dE             d eps       ncg     rms          rms(c)
DAV:   1     0.337874283608E+04    0.33787E+04   -0.13562E+05 18675   0.415E+03
DAV:   2     0.170886421952E+03   -0.32079E+04   -0.30561E+04 18435   0.130E+03
DAV:   3    -0.518179437149E+03   -0.68907E+03   -0.66092E+03 18285   0.373E+02
DAV:   4    -0.645289045581E+03   -0.12711E+03   -0.12490E+03 18720   0.188E+02
DAV:   5    -0.662850047606E+03   -0.17561E+02   -0.17356E+02 18270   0.808E+01
DAV:   6    -0.665773586560E+03   -0.29235E+01   -0.28858E+01 18720   0.335E+01    0.524E+01
DAV:   7    -0.558456235399E+03    0.10732E+03   -0.14382E+02 16560   0.157E+02    0.246E+01
DAV:   8    -0.560412356834E+03   -0.19561E+01   -0.20919E+01 18450   0.443E+01    0.196E+01
DAV:   9    -0.559665426287E+03    0.74693E+00   -0.48171E+00 17880   0.173E+01    0.138E+01
DAV:  10    -0.559274549566E+03    0.39088E+00   -0.48012E+00 16200   0.215E+01    0.535E+00
DAV:  11    -0.559465280698E+03   -0.19073E+00   -0.86099E-01 18285   0.937E+00    0.269E+00
DAV:  12    -0.559468597372E+03   -0.33167E-02   -0.61009E-02 17850   0.129E+00    0.268E+00
DAV:  13    -0.559468666115E+03   -0.68742E-04   -0.52039E-03 18180   0.513E-01    0.269E+00
DAV:  14    -0.559481629280E+03   -0.12963E-01   -0.41429E-02 16695   0.108E+00    0.316E+00
DAV:  15    -0.559455170424E+03    0.26459E-01   -0.27216E-02 16980   0.106E+00    0.244E+00
DAV:  16    -0.559445047304E+03    0.10123E-01   -0.44958E-01 17205   0.435E+00    0.177E+00
DAV:  17    -0.559478192839E+03   -0.33146E-01   -0.18192E-01 17955   0.151E+00    0.242E+00
DAV:  18    -0.559475466257E+03    0.27266E-02   -0.10061E-02 15930   0.517E-01    0.237E+00
DAV:  19    -0.559472837081E+03    0.26292E-02   -0.83930E-04 14280   0.221E-01    0.236E+00
DAV:  20    -0.559432677460E+03    0.40160E-01   -0.12203E-01 16455   0.169E+00    0.105E+00
DAV:  21    -0.559440445783E+03   -0.77683E-02   -0.78213E-02 16635   0.950E-01    0.808E-01
DAV:  22    -0.559441218890E+03   -0.77311E-03   -0.48808E-03 16830   0.503E-01    0.787E-01
DAV:  23    -0.559441960172E+03   -0.74128E-03   -0.51443E-04 11865   0.146E-01    0.707E-01
DAV:  24    -0.559444434374E+03   -0.24742E-02   -0.30795E-03 15885   0.223E-01    0.489E-01
DAV:  25    -0.559443883125E+03    0.55125E-03   -0.23688E-03 15885   0.313E-01    0.254E-01
DAV:  26    -0.559444269636E+03   -0.38651E-03   -0.21507E-03 16665   0.158E-01    0.159E-01
DAV:  27    -0.559444410675E+03   -0.14104E-03   -0.41733E-05  6840   0.926E-02    0.110E-01
DAV:  28    -0.559444484853E+03   -0.74179E-04   -0.31231E-05  6840   0.909E-02    0.819E-02
DAV:  29    -0.559444522151E+03   -0.37297E-04   -0.53151E-05  6840   0.881E-02    0.266E-02
DAV:  30    -0.559444530795E+03   -0.86440E-05   -0.67039E-05  6870   0.104E-01    0.911E-03
DAV:  31    -0.559444538725E+03   -0.79301E-05   -0.60581E-05  6840   0.109E-01
   1 F= -.55944454E+03 E0= -.55944454E+03  d E =-.113558E-13  mag=     0.0000
```

Transport needs the bands' slopes within a few kT of each edge, which a uniform mesh smooths over where a valley is narrow. So the levels were found on an 8×4×4 mesh. No band bends sharply enough near an edge to need a finer spacing there. The mesh has 68 distinct k-points. 74 valence and 24 conduction levels come within 1.2 eV of the edges, and BoltzTraP2 fitted each by a Fourier series that reaches 92 Å in real space. The density, the levels and the fit took 7190 s on 60 CPUs (Intel Xeon).

These are the levels in eV that VASP returned at those k-points, beginning with the nearest to either edge. V1 is the highest valence level and C1 the lowest conduction level.

| k | V3 | V2 | V1 | C1 | C2 | C3 |
| --- | --- | --- | --- | --- | --- | --- |
| (0, 0.5, 0) | −0.0753 | 0.0333 | 0.0333 | 1.9079 | 1.9079 | 1.9346 |
| (0.375, 0.25, 0.25) | −0.1203 | −0.0722 | −0.0722 | 1.8974 | 1.8974 | 1.9384 |
| (0.375, 0.5, 0.25) | −0.1330 | −0.0950 | −0.0950 | 1.8985 | 1.8985 | 1.9377 |
| (0.375, 0, 0.25) | −0.1083 | −0.0564 | −0.0564 | 1.8986 | 1.8986 | 1.9396 |
| (0.375, −0.25, 0.25) | −0.1175 | −0.0481 | −0.0481 | 1.8997 | 1.8997 | 1.9389 |
| (0.375, 0.25, 0.5) | −0.1184 | −0.0795 | −0.0795 | 1.8998 | 1.8998 | 1.9384 |
| (0.375, 0, 0.5) | −0.1140 | −0.0585 | −0.0585 | 1.9005 | 1.9005 | 1.9386 |
| (0.375, 0.5, 0.5) | −0.1208 | −0.0581 | −0.0581 | 1.9005 | 1.9005 | 1.9356 |
| (0.375, −0.25, 0.5) | −0.1187 | −0.0778 | −0.0778 | 1.9013 | 1.9013 | 1.9358 |
| (0.375, 0.25, 0) | −0.1051 | −0.0706 | −0.0706 | 1.9021 | 1.9021 | 1.9344 |
| (0.375, 0.5, 0) | −0.1420 | −0.0734 | −0.0734 | 1.9027 | 1.9027 | 1.9325 |
| (0.5, 0.25, 0.25) | −0.1072 | −0.0818 | −0.0818 | 1.9034 | 1.9034 | 1.9121 |
| (0.375, 0, 0) | −0.0788 | −0.0437 | −0.0437 | 1.9037 | 1.9037 | 1.9374 |
| (0.5, 0.5, 0.25) | −0.1119 | −0.0877 | −0.0877 | 1.9041 | 1.9041 | 1.9110 |
| (0.375, −0.25, 0) | −0.0995 | −0.0692 | −0.0692 | 1.9043 | 1.9043 | 1.9354 |
| (0.375, 0.25, −0.25) | −0.0923 | −0.0553 | −0.0553 | 1.9047 | 1.9047 | 1.9343 |
| (0.375, 0.5, −0.25) | −0.1088 | −0.0492 | −0.0492 | 1.9048 | 1.9048 | 1.9306 |
| (0.5, 0.5, 0) | −0.1805 | −0.1160 | −0.1160 | 1.9054 | 1.9054 | 1.9083 |
| (0.375, 0, −0.25) | −0.0816 | −0.0587 | −0.0587 | 1.9058 | 1.9058 | 1.9362 |
| (0.5, 0, 0.25) | −0.1071 | −0.0628 | −0.0628 | 1.9058 | 1.9058 | 1.9124 |
| (0.5, 0.25, 0.5) | −0.1137 | −0.0942 | −0.0942 | 1.9058 | 1.9058 | 1.9108 |
| (0.375, −0.25, −0.25) | −0.1071 | −0.0454 | −0.0454 | 1.9059 | 1.9059 | 1.9324 |
| (0.5, 0.25, 0) | −0.1081 | −0.0836 | −0.0836 | 1.9059 | 1.9059 | 1.9105 |
| (0.5, 0.5, 0.5) | −0.0874 | −0.0633 | −0.0633 | 1.9059 | 1.9059 | 1.9101 |
| (0.5, 0.25, −0.25) | −0.0899 | −0.0562 | −0.0562 | 1.9061 | 1.9061 | 1.9116 |
| (0, 0, 0) | −0.0603 | −0.0477 | −0.0477 | 1.9062 | 1.9062 | 1.9415 |
| (0.5, 0, 0.5) | −0.1076 | −0.0920 | −0.0920 | 1.9064 | 1.9064 | 1.9108 |
| (0.5, 0, 0) | −0.0756 | −0.0440 | −0.0440 | 1.9068 | 1.9068 | 1.9123 |
| (0, 0.25, 0) | −0.1002 | −0.0002 | −0.0002 | 1.9071 | 1.9071 | 1.9379 |
| (0.125, 0.25, 0) | −0.0959 | 0.0194 | 0.0194 | 1.9107 | 1.9107 | 1.9644 |
| (0, 0, 0.25) | −0.0912 | −0.0290 | −0.0290 | 1.9103 | 1.9103 | 1.9424 |
| (0, 0.25, 0.25) | −0.0816 | 0.0148 | 0.0148 | 1.9110 | 1.9110 | 1.9390 |
| (0, 0.25, −0.25) | −0.0753 | −0.0383 | −0.0383 | 1.9110 | 1.9110 | 1.9420 |
| (0, 0.5, 0.25) | −0.0835 | 0.0094 | 0.0094 | 1.9116 | 1.9116 | 1.9387 |
| (0.125, 0.5, 0) | −0.1009 | 0.0158 | 0.0158 | 1.9126 | 1.9126 | 1.9642 |
| (0.125, 0.5, −0.25) | −0.0994 | 0.0157 | 0.0157 | 1.9134 | 1.9134 | 1.9614 |
| (0.125, 0, 0) | −0.0678 | −0.0309 | −0.0309 | 1.9137 | 1.9137 | 1.9645 |
| (0.125, 0.25, −0.25) | −0.1115 | −0.0099 | −0.0099 | 1.9138 | 1.9138 | 1.9608 |
| (0, 0, 0.5) | −0.1103 | −0.0204 | −0.0204 | 1.9141 | 1.9141 | 1.9345 |
| (0, 0.25, 0.5) | −0.0989 | −0.0064 | −0.0064 | 1.9147 | 1.9147 | 1.9354 |
| (0, 0.5, 0.5) | −0.0909 | −0.0308 | −0.0308 | 1.9153 | 1.9153 | 1.9362 |
| (0.125, −0.25, 0) | −0.0945 | −0.0318 | −0.0318 | 1.9158 | 1.9158 | 1.9633 |
| (0.125, 0.25, 0.25) | −0.0691 | 0.0048 | 0.0048 | 1.9161 | 1.9161 | 1.9551 |
| (0.125, −0.25, −0.25) | −0.1050 | −0.0127 | −0.0127 | 1.9164 | 1.9164 | 1.9615 |
| (0.125, 0, 0.25) | −0.0885 | −0.0168 | −0.0168 | 1.9169 | 1.9169 | 1.9554 |
| (0.125, 0, −0.25) | −0.0765 | −0.0391 | −0.0391 | 1.9169 | 1.9169 | 1.9609 |
| (0.125, 0.5, 0.25) | −0.0759 | −0.0239 | −0.0239 | 1.9179 | 1.9179 | 1.9559 |
| (0.125, 0.5, 0.5) | −0.0756 | −0.0072 | −0.0072 | 1.9188 | 1.9188 | 1.9523 |
| (0.125, −0.25, 0.25) | −0.0862 | −0.0285 | −0.0285 | 1.9189 | 1.9189 | 1.9562 |
| (0.125, 0.25, 0.5) | −0.0658 | −0.0234 | −0.0234 | 1.9192 | 1.9192 | 1.9513 |
| (0.125, −0.25, 0.5) | −0.0698 | −0.0077 | −0.0077 | 1.9194 | 1.9194 | 1.9523 |
| (0.125, 0, 0.5) | −0.0750 | −0.0143 | −0.0143 | 1.9198 | 1.9198 | 1.9515 |
| (0.25, 0, 0.25) | −0.0971 | −0.0388 | −0.0388 | 1.9276 | 1.9276 | 1.9365 |
| (0.25, −0.25, 0.5) | −0.1045 | −0.0553 | −0.0553 | 1.9278 | 1.9278 | 1.9361 |
| (0.25, 0.25, 0.25) | −0.0992 | −0.0513 | −0.0513 | 1.9279 | 1.9279 | 1.9355 |
| (0.25, 0, 0.5) | −0.1025 | −0.0300 | −0.0300 | 1.9280 | 1.9280 | 1.9381 |
| (0.25, 0.5, 0.5) | −0.1089 | −0.0462 | −0.0462 | 1.9280 | 1.9280 | 1.9347 |
| (0.25, −0.25, 0.25) | −0.1059 | −0.0366 | −0.0366 | 1.9281 | 1.9281 | 1.9372 |
| (0.25, 0.25, 0.5) | −0.0841 | −0.0507 | −0.0507 | 1.9283 | 1.9283 | 1.9366 |
| (0.25, 0.5, 0.25) | −0.1328 | −0.0542 | −0.0542 | 1.9283 | 1.9283 | 1.9361 |
| (0.25, 0.5, −0.25) | −0.0873 | −0.0198 | −0.0198 | 1.9300 | 1.9300 | 1.9342 |
| (0.25, 0.25, 0) | −0.0862 | −0.0119 | −0.0119 | 1.9306 | 1.9306 | 1.9340 |
| (0.25, 0.25, −0.25) | −0.0916 | −0.0144 | −0.0144 | 1.9313 | 1.9313 | 1.9348 |
| (0.25, 0.5, 0) | −0.0867 | −0.0242 | −0.0242 | 1.9314 | 1.9314 | 1.9345 |
| (0.25, 0, 0) | −0.0769 | −0.0211 | −0.0211 | 1.9340 | 1.9340 | 1.9346 |
| (0.25, −0.25, −0.25) | −0.0822 | −0.0303 | −0.0303 | 1.9340 | 1.9340 | 1.9346 |
| (0.25, −0.25, 0) | −0.0945 | −0.0302 | −0.0302 | 1.9344 | 1.9344 | 1.9357 |
| (0.25, 0, −0.25) | −0.0587 | −0.0269 | −0.0269 | 1.9348 | 1.9348 | 1.9359 |

BoltzTraP2 returned 0.0336 eV for the valence band's top and 1.8958 eV for the conduction band's bottom. Their difference is a gap of 1.862 eV, against 1.133 eV in the run that relaxed the cell, which had rVV10 and other settings, and no Hubbard term. The gap is left as it is, with no hybrid's correction.

A series can swing between its points, so 40 further k-points beside the edges were calculated and kept out of the fit:

| k | V1 calculated | V1 fitted | C1 calculated | C1 fitted |
| --- | --- | --- | --- | --- |
| (−0.009, 0.239, 0.257) | 0.0123 | 0.0122 | 1.9112 | 1.9112 |
| (−0.007, 0.278, 0.211) | 0.0184 | 0.0183 | 1.9103 | 1.9101 |
| (0.024, 0.179, 0.226) | 0.0062 | 0.0059 | 1.9099 | 1.9098 |
| (0.044, 0.307, 0.148) | 0.0240 | 0.0264 | 1.9086 | 1.9083 |
| (−0.009, 0.489, 0.007) | 0.0332 | 0.0331 | 1.9079 | 1.9079 |
| (−0.007, −0.472, −0.039) | 0.0329 | 0.0331 | 1.9080 | 1.9079 |
| (0.024, 0.429, −0.024) | 0.0312 | 0.0320 | 1.9074 | 1.9072 |
| (0.044, −0.443, −0.102) | 0.0305 | 0.0296 | 1.9086 | 1.9079 |
| (0.116, 0.239, 0.007) | 0.0182 | 0.0180 | 1.9099 | 1.9093 |
| (0.119, 0.278, −0.039) | 0.0216 | 0.0214 | 1.9098 | 1.9094 |
| (0.149, 0.179, −0.024) | 0.0100 | 0.0063 | 1.9141 | 1.9164 |
| (0.169, 0.307, −0.102) | 0.0188 | 0.0176 | 1.9161 | 1.9202 |
| (0.116, 0.489, 0.007) | 0.0186 | 0.0191 | 1.9116 | 1.9111 |
| (0.119, −0.472, −0.039) | 0.0185 | 0.0166 | 1.9119 | 1.9116 |
| (0.149, 0.429, −0.024) | 0.0193 | 0.0201 | 1.9142 | 1.9162 |
| (0.169, −0.443, −0.102) | 0.0057 | 0.0020 | 1.9182 | 1.9222 |
| (0.116, 0.489, −0.243) | 0.0174 | 0.0179 | 1.9124 | 1.9121 |
| (0.119, −0.472, −0.289) | 0.0138 | 0.0136 | 1.9138 | 1.9137 |
| (0.149, 0.429, −0.274) | 0.0073 | 0.0093 | 1.9159 | 1.9176 |
| (0.169, −0.443, −0.352) | −0.0038 | −0.0062 | 1.9206 | 1.9230 |
| (0.366, −0.011, 0.257) | −0.0579 | −0.0558 | 1.8995 | 1.8997 |
| (0.369, 0.028, 0.211) | −0.0525 | −0.0558 | 1.8996 | 1.8998 |
| (0.399, −0.071, 0.226) | −0.0623 | −0.0504 | 1.8981 | 1.8983 |
| (0.419, 0.057, 0.148) | −0.0499 | −0.0564 | 1.8980 | 1.8992 |
| (0.366, 0.239, 0.257) | −0.0693 | −0.0699 | 1.8983 | 1.8986 |
| (0.369, 0.278, 0.211) | −0.0818 | −0.0745 | 1.8985 | 1.8988 |
| (0.399, 0.179, 0.226) | −0.0572 | −0.0681 | 1.8961 | 1.8965 |
| (0.419, 0.307, 0.148) | −0.0911 | −0.0870 | 1.8964 | 1.8978 |
| (0.366, 0.239, −0.493) | −0.0756 | −0.0767 | 1.9008 | 1.9011 |
| (0.369, 0.278, 0.461) | −0.0856 | −0.0806 | 1.8996 | 1.8998 |
| (0.399, 0.179, 0.476) | −0.0642 | −0.0807 | 1.8979 | 1.8982 |
| (0.419, 0.307, 0.398) | −0.0929 | −0.0912 | 1.8963 | 1.8973 |
| (0.366, 0.489, 0.257) | −0.0960 | −0.0937 | 1.8993 | 1.8996 |
| (0.369, −0.472, 0.211) | −0.0926 | −0.0930 | 1.8997 | 1.9001 |
| (0.399, 0.429, 0.226) | −0.1062 | −0.1000 | 1.8964 | 1.8968 |
| (0.419, −0.443, 0.148) | −0.0997 | −0.1018 | 1.8980 | 1.8991 |
| (0.366, −0.261, 0.257) | −0.0478 | −0.0489 | 1.9005 | 1.9007 |
| (0.369, −0.222, 0.211) | −0.0483 | −0.0459 | 1.9008 | 1.9010 |
| (0.399, −0.321, 0.226) | −0.0558 | −0.0632 | 1.8984 | 1.8986 |
| (0.419, −0.193, 0.148) | −0.0522 | −0.0498 | 1.8994 | 1.9003 |

Over all the bands, weighted by how near each level is to its edge, the root mean square miss is 3.5 meV. The series overshoots the calculated edges by 2 meV at most.

### Valleys and band edges

A valley is a minimum of a band's distance from the gap. Minima with a barrier of under 15 meV between them count as one valley, which is placed at a point of symmetry if it holds one, and its depth is that of its lowest point. These lie within 0.3 eV of their edge. Copies are those that symmetry makes, less any that are joined in that way, and more copies or bands hold more carriers at the same energy. Each band here holds one electron to a cell, since the two spins are counted apart.

| Carriers | k | Depth (eV) | Copies | Bands |
| --- | --- | --- | --- | --- |
| holes | (0, 0.5, 0) | 0.000 | 1 | 2 |
| holes | (0, 0, 0) | 0.091 | 1 | 2 |
| holes | (0.283, −0.028, −0.111) | 0.124 | 2 | 2 |
| holes | (0.3, 0.028, −0.111) | 0.145 | 2 | 2 |
| holes | (0, 0, 0) | 0.155 | 1 | 2 |
| holes | (0.367, 0.083, −0.056) | 0.169 | 2 | 2 |
| holes | (0, 0, 0) | 0.182 | 1 | 2 |
| holes | (0, 0, 0) | 0.197 | 1 | 2 |
| holes | (0.267, 0.139, −0.028) | 0.245 | 2 | 2 |
| holes | (0, 0.5, 0.5) | 0.268 | 1 | 2 |
| electrons | (0.5, 0.5, 0) | 0.000 | 1 | 4 |
| electrons | (0, 0, 0) | 0.010 | 1 | 2 |
| electrons | (0, 0, 0.5) | 0.039 | 1 | 2 |
| electrons | (0, 0.5, 0.5) | 0.047 | 1 | 2 |
| electrons | (0.167, −0.222, 0.472) | 0.095 | 2 | 2 |
| electrons | (0.5, 0.5, 0.5) | 0.167 | 1 | 2 |
| electrons | (0.5, 0, 0) | 0.183 | 1 | 2 |
| electrons | (0, 0, 0.5) | 0.275 | 1 | 2 |

The highest valence band is 0.15 eV wide among the calculated points, and the lowest conduction band 0.04 eV.

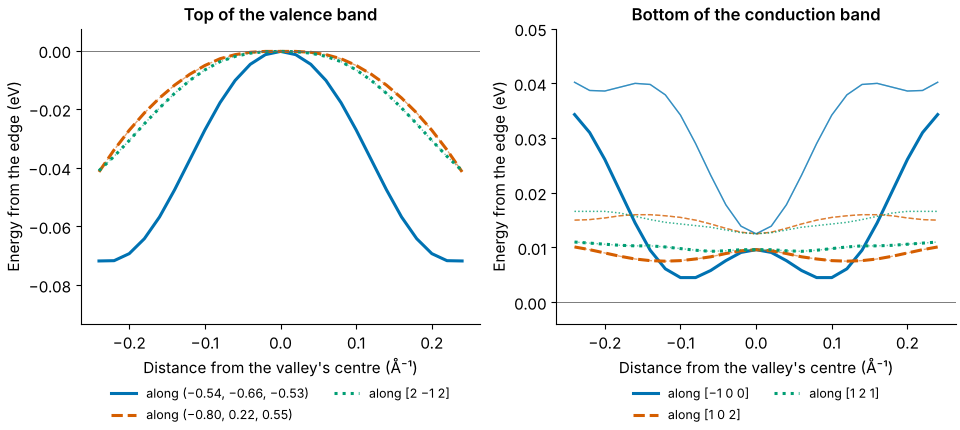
The interpolated bands of Li4Fe2SnBr14 (S20) near each edge, in r²SCAN+U, along the three principal axes of that side's conductivity. Thick lines are the band at the edge, and thin ones any of the next three that come into view. The two panels have their own scales.

The band at the holes' edge, in eV from that edge, through k = (0, 0.5, 0):

| Distance (Å⁻¹) | Along (−0.54, −0.66, −0.53) | Along (−0.80, 0.22, 0.55) | Along [2 −1 2] |
| --- | --- | --- | --- |
| −0.24 | −0.0718 | −0.0414 | −0.0410 |
| −0.22 | −0.0717 | −0.0339 | −0.0361 |
| −0.20 | −0.0693 | −0.0272 | −0.0307 |
| −0.18 | −0.0642 | −0.0213 | −0.0250 |
| −0.16 | −0.0568 | −0.0162 | −0.0196 |
| −0.14 | −0.0475 | −0.0118 | −0.0146 |
| −0.12 | −0.0373 | −0.0081 | −0.0102 |
| −0.10 | −0.0271 | −0.0051 | −0.0066 |
| −0.08 | −0.0178 | −0.0028 | −0.0038 |
| −0.06 | −0.0102 | −0.0014 | −0.0020 |
| −0.04 | −0.0047 | −0.0006 | −0.0009 |
| −0.02 | −0.0014 | −0.0003 | −0.0004 |
| 0.00 | −0.0003 | −0.0003 | −0.0003 |
| 0.02 | −0.0014 | −0.0003 | −0.0004 |
| 0.04 | −0.0047 | −0.0006 | −0.0009 |
| 0.06 | −0.0102 | −0.0014 | −0.0020 |
| 0.08 | −0.0178 | −0.0028 | −0.0038 |
| 0.10 | −0.0271 | −0.0051 | −0.0066 |
| 0.12 | −0.0373 | −0.0081 | −0.0102 |
| 0.14 | −0.0475 | −0.0118 | −0.0146 |
| 0.16 | −0.0568 | −0.0162 | −0.0196 |
| 0.18 | −0.0642 | −0.0213 | −0.0250 |
| 0.20 | −0.0693 | −0.0272 | −0.0307 |
| 0.22 | −0.0717 | −0.0339 | −0.0361 |
| 0.24 | −0.0718 | −0.0414 | −0.0410 |

Its rise is its mean move away from the gap at ±0.04 Å⁻¹, and a parabola has m/mₑ = 3.81 eV Å² × k² over that rise. These masses are the fitted series' at this one point, and the next section's average over all the warm carriers. A rise that is smaller than the fit's miss of 3.5 meV gives only a rough one.

| Along | Rise (meV) | Mass (mₑ) |
| --- | --- | --- |
| (−0.54, −0.66, −0.53) | 4.40 | 1.4 |
| (−0.80, 0.22, 0.55) | 0.30 | 20 |
| [2 −1 2] | 0.60 | 10 |

The band at the electrons' edge, in eV from that edge, through k = (0.5, 0.5, 0):

| Distance (Å⁻¹) | Along [−1 0 0] | Along [1 0 2] | Along [1 2 1] |
| --- | --- | --- | --- |
| −0.24 | 0.0343 | 0.0101 | 0.0110 |
| −0.22 | 0.0310 | 0.0096 | 0.0108 |
| −0.20 | 0.0261 | 0.0090 | 0.0106 |
| −0.18 | 0.0203 | 0.0084 | 0.0104 |
| −0.16 | 0.0145 | 0.0079 | 0.0103 |
| −0.14 | 0.0095 | 0.0076 | 0.0103 |
| −0.12 | 0.0061 | 0.0075 | 0.0101 |
| −0.10 | 0.0045 | 0.0076 | 0.0098 |
| −0.08 | 0.0045 | 0.0079 | 0.0095 |
| −0.06 | 0.0058 | 0.0083 | 0.0093 |
| −0.04 | 0.0076 | 0.0089 | 0.0094 |
| −0.02 | 0.0091 | 0.0094 | 0.0096 |
| 0.00 | 0.0096 | 0.0096 | 0.0096 |
| 0.02 | 0.0091 | 0.0094 | 0.0096 |
| 0.04 | 0.0076 | 0.0089 | 0.0094 |
| 0.06 | 0.0058 | 0.0083 | 0.0093 |
| 0.08 | 0.0045 | 0.0079 | 0.0095 |
| 0.10 | 0.0045 | 0.0076 | 0.0098 |
| 0.12 | 0.0061 | 0.0075 | 0.0101 |
| 0.14 | 0.0095 | 0.0076 | 0.0103 |
| 0.16 | 0.0145 | 0.0079 | 0.0103 |
| 0.18 | 0.0203 | 0.0084 | 0.0104 |
| 0.20 | 0.0261 | 0.0090 | 0.0106 |
| 0.22 | 0.0310 | 0.0096 | 0.0108 |
| 0.24 | 0.0343 | 0.0101 | 0.0110 |

Its rises and masses are found in the same way.

| Along | Rise (meV) | Mass (mₑ) |
| --- | --- | --- |
| [−1 0 0] | −2.00 | bends towards the gap |
| [1 0 2] | −0.70 | bends towards the gap |
| [1 2 1] | −0.20 | flat |

### Effective masses

The mass that counts for conduction averages over every valley and band that the carriers occupy. With one time τ between collisions, σ = ne²τ/m, so the calculated σ/τ and n give the tensor 1/m without any knowledge of τ.

For holes at 300 K, BoltzTraP2 returned these densities and conductivities, with σ/τ in 10¹⁶ S/(m s):

| Fermi level into the band (eV) | Holes per cm³ | xx | xy | xz | yy | yz | zz |
| --- | --- | --- | --- | --- | --- | --- | --- |
| −0.260 | 1.01×10¹⁶ | 0.0049 | 0.0017 | 0.0012 | 0.0052 | 0.0018 | 0.0046 |
| −0.240 | 2.19×10¹⁶ | 0.0107 | 0.0036 | 0.0025 | 0.0114 | 0.0039 | 0.0100 |
| −0.220 | 4.75×10¹⁶ | 0.0231 | 0.0079 | 0.0054 | 0.0246 | 0.0085 | 0.0217 |
| −0.200 | 1.03×10¹⁷ | 0.0501 | 0.0171 | 0.0117 | 0.0534 | 0.0185 | 0.0471 |
| −0.180 | 2.23×10¹⁷ | 0.1085 | 0.0370 | 0.0254 | 0.1156 | 0.0401 | 0.1020 |
| −0.160 | 4.84×10¹⁷ | 0.2352 | 0.0800 | 0.0551 | 0.2505 | 0.0868 | 0.2211 |
| −0.140 | 1.05×10¹⁸ | 0.5093 | 0.1732 | 0.1192 | 0.5422 | 0.1879 | 0.4786 |
| −0.120 | 2.27×10¹⁸ | 1.1015 | 0.3741 | 0.2575 | 1.1717 | 0.4060 | 1.0345 |
| −0.100 | 4.90×10¹⁸ | 2.3767 | 0.8047 | 0.5540 | 2.5230 | 0.8738 | 2.2291 |
| −0.080 | 1.06×10¹⁹ | 5.1012 | 1.7156 | 1.1818 | 5.3922 | 1.8652 | 4.7706 |
| −0.060 | 2.25×10¹⁹ | 10.8293 | 3.5909 | 2.4763 | 11.3449 | 3.9137 | 10.0667 |
| −0.040 | 4.74×10¹⁹ | 22.4888 | 7.2417 | 5.0035 | 23.1318 | 7.9337 | 20.6506 |
| −0.020 | 9.70×10¹⁹ | 44.8282 | 13.6178 | 9.4361 | 44.5097 | 15.0767 | 40.2139 |

Between those rows, the 1.0×10¹⁷ holes per cm³ of a net doping of 10¹⁷ have this σ/τ, in the same unit:

```
    0.048607     0.016552     0.011391
    0.016552     0.051785     0.017956
    0.011391     0.017956     0.045698
```

Dividing by ne²/mₑ = 0.2818, also in that unit, gives 1/m in 1/mₑ:

```
    0.17249     0.05874     0.04042
    0.05874     0.18377     0.06372
    0.04042     0.06372     0.16217
```

Its principal masses are 3.5 along (0.54, 0.66, 0.53), 7.8 along (0.80, −0.22, −0.55) and 9.4 along [−2 1 −2]. The conductivity mass of grains side by side is their harmonic mean, 5.79 mₑ. The Fermi level lies 0.201 eV from the edge, inside the gap, where one parabolic band of free electrons would hold 1.06×10¹⁶ per cm³. The density-of-states mass is therefore (1.00×10¹⁷/1.06×10¹⁶)^(2/3) = 4.46 mₑ.

For electrons at 300 K, BoltzTraP2 returned these densities and conductivities, with σ/τ in 10¹⁶ S/(m s):

| Fermi level into the band (eV) | Electrons per cm³ | xx | xy | xz | yy | yz | zz |
| --- | --- | --- | --- | --- | --- | --- | --- |
| −0.302 | 1.23×10¹⁶ | 0.0043 | 0.0000 | 0.0000 | 0.0001 | −0.0001 | 0.0001 |
| −0.282 | 2.66×10¹⁶ | 0.0094 | 0.0000 | 0.0000 | 0.0001 | −0.0001 | 0.0003 |
| −0.262 | 5.76×10¹⁶ | 0.0203 | −0.0001 | 0.0000 | 0.0003 | −0.0003 | 0.0007 |
| −0.242 | 1.25×10¹⁷ | 0.0440 | −0.0001 | 0.0000 | 0.0006 | −0.0006 | 0.0015 |
| −0.222 | 2.71×10¹⁷ | 0.0953 | −0.0003 | −0.0001 | 0.0012 | −0.0013 | 0.0032 |
| −0.202 | 5.87×10¹⁷ | 0.2066 | −0.0006 | −0.0002 | 0.0026 | −0.0028 | 0.0070 |
| −0.182 | 1.27×10¹⁸ | 0.4478 | −0.0014 | −0.0003 | 0.0056 | −0.0060 | 0.0153 |
| −0.162 | 2.76×10¹⁸ | 0.9698 | −0.0030 | −0.0007 | 0.0122 | −0.0130 | 0.0330 |
| −0.142 | 5.97×10¹⁸ | 2.0988 | −0.0065 | −0.0016 | 0.0264 | −0.0282 | 0.0715 |
| −0.122 | 1.29×10¹⁹ | 4.5333 | −0.0140 | −0.0034 | 0.0570 | −0.0609 | 0.1543 |
| −0.102 | 2.78×10¹⁹ | 9.7518 | −0.0300 | −0.0072 | 0.1224 | −0.1308 | 0.3316 |
| −0.082 | 5.97×10¹⁹ | 20.7953 | −0.0638 | −0.0154 | 0.2604 | −0.2782 | 0.7053 |

Between those rows, the 1.0×10¹⁷ electrons per cm³ of a net doping of 10¹⁷ have this σ/τ, in the same unit:

```
    0.035200    -0.000109    -0.000026
   -0.000109     0.000443    -0.000473
   -0.000026    -0.000473     0.001199
```

Dividing by ne²/mₑ = 0.2818, also in that unit, gives 1/m in 1/mₑ:

```
    0.12491    -0.00039    -0.00009
   -0.00039     0.00157    -0.00168
   -0.00009    -0.00168     0.00426
```

Its principal masses are 8.0 along [1 0 0], over 30 along [1 0 2] and over 30 along [1 2 1]. The conductivity mass of grains side by side is their harmonic mean, 22.9 mₑ. The Fermi level lies 0.248 eV from the edge, inside the gap, where one parabolic band of free electrons would hold 1.72×10¹⁵ per cm³. The density-of-states mass is therefore (1.00×10¹⁷/1.72×10¹⁵)^(2/3) = 15.0 mₑ.

Hotter carriers reach further from the edge, where a band is no longer a parabola and other valleys begin:

| Carriers | T (K) | Lightest | Middle | Heaviest | Conductivity mass | Density-of-states mass |
| --- | --- | --- | --- | --- | --- | --- |
| holes | 300 | 3.53 | 7.77 | 9.39 | 5.79 | 4.46 |
| holes | 600 | 9.08 | 13.4 | 17.7 | 12.4 | 5.40 |
| holes | 900 | 15.6 | 19.7 | 25.8 | 19.5 | 5.92 |
| electrons | 300 | 8.01 | over 30 | over 30 | 22.9 | 15.0 |
| electrons | 600 | 13.1 | over 30 | over 30 | over 30 | 11.3 |
| electrons | 900 | 18.3 | over 30 | over 30 | over 30 | 9.45 |

### The undoped crystal

A band holds carriers as N = 2(m kT/2πħ²)^(3/2) levels at its edge would, with m the density-of-states mass above. Heat then excites nᵢ = √(N_c N_v) exp(−E_g/2kT) of each kind. The gap is 1.862 eV, as these bands have it, and is kept at its value for atoms at rest.

| T (K) | N_c (per cm³) | N_v (per cm³) | E_g/2kT | nᵢ (per cm³) | Fermi level above the valence top (eV) |
| --- | --- | --- | --- | --- | --- |
| 300 | 1.46×10²¹ | 2.36×10²⁰ | 36.02 | 1.34×10⁵ | 0.908 |
| 600 | 2.71×10²¹ | 8.91×10²⁰ | 18.01 | 2.35×10¹³ | 0.902 |
| 900 | 3.79×10²¹ | 1.88×10²¹ | 12.01 | 1.63×10¹⁶ | 0.904 |

### Limits

Two of the electrons' bands meet within 0.1 eV of the edge. The series rounds such a crossing, which can move the mass by more than its error bar. Spin–orbit coupling is left out of S20, though heavy elements make up much of a band edge in the run that relaxed the cell, so that side's mass is uncertain. Any open shell's filling is the one in which the run settled, and wasn't compared with others. No Boltzmann mobility is given. Moments that heat has disordered would scatter the carriers and change their bands, which this calculation leaves out. Whether the crystal can be doped is a question for its defects.

## Thermoelectric transport in Li4Fe2SnBr14 (S20)

The bands are VASP's, in r²SCAN, with a Hubbard U where the polymorph has one.

The values are those of state S20, which stands for the polymorph. The bands, and any rates of scattering, are those of the calculation of the carriers.

### From the bands alone

The Seebeck coefficient S is the mean entropy that a carrier takes with it, over its charge. It depends on how the time between collisions changes with energy, and not on its size, so with few carriers, all of one kind, the bands nearly settle it. Rigid bands are filled to each doping. Two simple models show how much it hangs on the scattering: one time for all carriers, and a rate in proportion to the density of states, as sound waves give. σ/τ is the conductivity for each second of that one time. A mean S is tr(σS)/tr σ, in which each direction counts by its conductivity, so off-diagonal terms can put it outside the three entries shown. The second model's rate can turn the sign of S, which is that model's doing and no prediction. Where heat excites about as many carriers as the doping gives, electrons and holes cancel in S, which then hangs on the gap and on the ratio of their times.

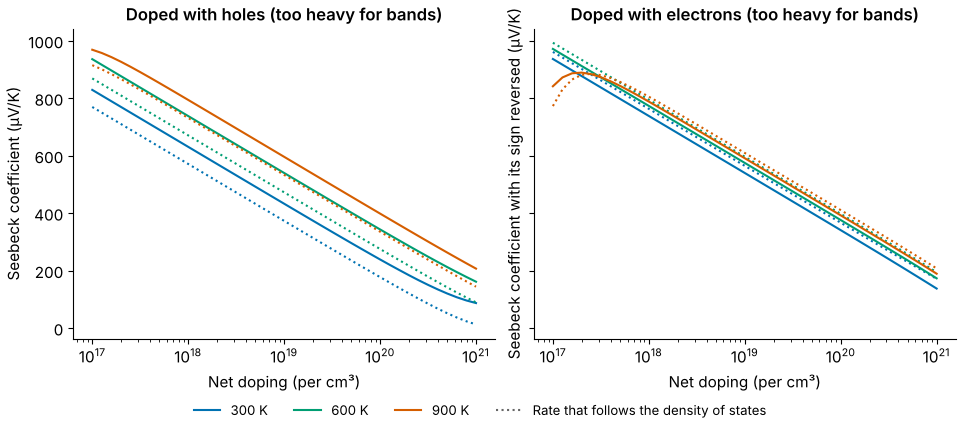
The Seebeck coefficient of Li4Fe2SnBr14 (S20) from its bands alone, for grains side by side. Solid lines give every carrier the same time between collisions, and dotted ones a rate of scattering in proportion to the density of states. Where the carriers are too heavy for bands, the values are only formal.

With holes, which are too heavy for band transport, so that these are formal values, BoltzTraP2's sums give the following, with S in μV/K:

| T (K) | Net doping per cm³ | Fermi level into the band (eV) | S xx | S yy | S zz | Mean S | Mean S in the second model | σ/τ (S/(m s)) |
| --- | --- | --- | --- | --- | --- | --- | --- | --- |
| 300 | 10¹⁷ | −0.201 | +862 | +820 | +832 | +829 | +770 | 4.87×10¹⁴ |
| 300 | 3×10¹⁷ | −0.172 | +768 | +726 | +737 | +734 | +675 | 1.46×10¹⁵ |
| 300 | 10¹⁸ | −0.141 | +664 | +622 | +633 | +631 | +571 | 4.87×10¹⁵ |
| 300 | 3×10¹⁸ | −0.113 | +569 | +527 | +539 | +536 | +477 | 1.46×10¹⁶ |
| 300 | 10¹⁹ | −0.081 | +466 | +424 | +435 | +433 | +373 | 4.82×10¹⁶ |
| 300 | 3×10¹⁹ | −0.052 | +371 | +330 | +342 | +339 | +279 | 1.42×10¹⁷ |
| 300 | 10²⁰ | −0.019 | +269 | +231 | +242 | +239 | +177 | 4.44×10¹⁷ |
| 300 | 3×10²⁰ | +0.015 | +178 | +149 | +158 | +154 | +89 | 1.12×10¹⁸ |
| 300 | 10²¹ | +0.062 | +86 | +99 | +91 | +87 | +12 | 2.44×10¹⁸ |
| 600 | 10¹⁷ | −0.470 | +939 | +944 | +940 | +936 | +869 | 2.27×10¹⁴ |
| 600 | 3×10¹⁷ | −0.413 | +844 | +850 | +845 | +842 | +774 | 6.80×10¹⁴ |
| 600 | 10¹⁸ | −0.351 | +741 | +746 | +742 | +738 | +671 | 2.27×10¹⁵ |
| 600 | 3×10¹⁸ | −0.294 | +646 | +652 | +647 | +643 | +576 | 6.80×10¹⁵ |
| 600 | 10¹⁹ | −0.232 | +542 | +548 | +543 | +540 | +472 | 2.26×10¹⁶ |
| 600 | 3×10¹⁹ | −0.175 | +448 | +454 | +449 | +446 | +378 | 6.74×10¹⁶ |
| 600 | 10²⁰ | −0.112 | +345 | +352 | +347 | +343 | +275 | 2.19×10¹⁷ |
| 600 | 3×10²⁰ | −0.052 | +251 | +263 | +256 | +253 | +183 | 6.18×10¹⁷ |
| 600 | 10²¹ | +0.020 | +153 | +175 | +165 | +161 | +89 | 1.72×10¹⁸ |
| 900 | 10¹⁷ | −0.761 | +929 | +997 | +991 | +969 | +915 | 1.49×10¹⁴ |
| 900 | 3×10¹⁷ | −0.678 | +887 | +905 | +901 | +895 | +834 | 4.35×10¹⁴ |
| 900 | 10¹⁸ | −0.585 | +790 | +802 | +798 | +794 | +731 | 1.44×10¹⁵ |
| 900 | 3×10¹⁸ | −0.499 | +696 | +707 | +703 | +700 | +637 | 4.33×10¹⁵ |
| 900 | 10¹⁹ | −0.406 | +593 | +603 | +599 | +596 | +533 | 1.44×10¹⁶ |
| 900 | 3×10¹⁹ | −0.321 | +498 | +509 | +505 | +502 | +439 | 4.31×10¹⁶ |
| 900 | 10²⁰ | −0.226 | +395 | +406 | +402 | +398 | +335 | 1.42×10¹⁷ |
| 900 | 3×10²⁰ | −0.139 | +301 | +313 | +309 | +305 | +242 | 4.12×10¹⁷ |
| 900 | 10²¹ | −0.038 | +201 | +214 | +210 | +207 | +144 | 1.24×10¹⁸ |

With electrons, which are too heavy for band transport, so that these are formal values, BoltzTraP2's sums give the following, with S in μV/K:

| T (K) | Net doping per cm³ | Fermi level into the band (eV) | S xx | S yy | S zz | Mean S | Mean S in the second model | σ/τ (S/(m s)) |
| --- | --- | --- | --- | --- | --- | --- | --- | --- |
| 300 | 10¹⁷ | −0.248 | −937 | −917 | −927 | −937 | −961 | 1.23×10¹⁴ |
| 300 | 3×10¹⁷ | −0.220 | −843 | −823 | −832 | −842 | −867 | 3.68×10¹⁴ |
| 300 | 10¹⁸ | −0.188 | −739 | −719 | −728 | −738 | −763 | 1.23×10¹⁵ |
| 300 | 3×10¹⁸ | −0.160 | −644 | −624 | −633 | −644 | −668 | 3.68×10¹⁵ |
| 300 | 10¹⁹ | −0.129 | −540 | −521 | −530 | −540 | −565 | 1.23×10¹⁶ |
| 300 | 3×10¹⁹ | −0.100 | −446 | −426 | −435 | −445 | −470 | 3.66×10¹⁶ |
| 300 | 10²⁰ | −0.068 | −341 | −321 | −331 | −341 | −367 | 1.21×10¹⁷ |
| 300 | 3×10²⁰ | −0.038 | −245 | −224 | −236 | −245 | −273 | 3.48×10¹⁷ |
| 300 | 10²¹ | −0.001 | −138 | −112 | −131 | −137 | −171 | 1.01×10¹⁸ |
| 600 | 10¹⁷ | −0.528 | −972 | −956 | −970 | −972 | −993 | 7.49×10¹³ |
| 600 | 3×10¹⁷ | −0.471 | −877 | −861 | −875 | −877 | −899 | 2.25×10¹⁴ |
| 600 | 10¹⁸ | −0.409 | −773 | −759 | −772 | −773 | −795 | 7.49×10¹⁴ |
| 600 | 3×10¹⁸ | −0.352 | −679 | −664 | −677 | −679 | −700 | 2.25×10¹⁵ |
| 600 | 10¹⁹ | −0.290 | −575 | −561 | −574 | −575 | −596 | 7.48×10¹⁵ |
| 600 | 3×10¹⁹ | −0.233 | −480 | −466 | −479 | −480 | −502 | 2.24×10¹⁶ |
| 600 | 10²⁰ | −0.170 | −376 | −362 | −375 | −376 | −398 | 7.39×10¹⁶ |
| 600 | 3×10²⁰ | −0.111 | −280 | −266 | −280 | −280 | −302 | 2.16×10¹⁷ |
| 600 | 10²¹ | −0.041 | −173 | −160 | −174 | −173 | −194 | 6.57×10¹⁷ |
| 900 | 10¹⁷ | −0.816 | −930 | +671 | −12 | −842 | −773 | 5.86×10¹³ |
| 900 | 3×10¹⁷ | −0.732 | −886 | −228 | −635 | −876 | −882 | 1.62×10¹⁴ |
| 900 | 10¹⁸ | −0.639 | −789 | −742 | −775 | −788 | −805 | 5.35×10¹⁴ |
| 900 | 3×10¹⁸ | −0.554 | −694 | −721 | −708 | −695 | −713 | 1.60×10¹⁵ |
| 900 | 10¹⁹ | −0.460 | −591 | −622 | −606 | −591 | −609 | 5.34×10¹⁵ |
| 900 | 3×10¹⁹ | −0.375 | −496 | −528 | −511 | −496 | −515 | 1.60×10¹⁶ |
| 900 | 10²⁰ | −0.281 | −392 | −425 | −408 | −392 | −411 | 5.29×10¹⁶ |
| 900 | 3×10²⁰ | −0.193 | −296 | −331 | −313 | −297 | −315 | 1.55×10¹⁷ |
| 900 | 10²¹ | −0.091 | −188 | −234 | −209 | −189 | −207 | 4.79×10¹⁷ |

### Limits

Two of the electrons' bands meet within 0.1 eV of the edge. The series rounds such a crossing, which can move the mass by more than its error bar. Spin–orbit coupling is left out of S20, though heavy elements make up much of a band edge in the run that relaxed the cell, so that side's mass is uncertain. U − J is 2.2 eV on Fe d, as fixed by matching HSE06's moment in this compound. The moments were started opposed, as in the lowest of the calculated orders, and the cell ended with 0.0 μB. That state is kept at every temperature. Any open shell's filling is the one in which the run settled, and wasn't compared with others. No power factor is given. Moments that heat has disordered would scatter the carriers and change their bands, which this calculation leaves out. The holes are so heavy that they may hop, and the Seebeck coefficient of a band then doesn't apply. The electrons are so heavy that they may hop, and the Seebeck coefficient of a band then doesn't apply. The bands are taken as rigid, and as they are at 0 K. Whether the crystal can be doped so far, or survives these temperatures, isn't decided here.
